# Simulated properties of CeV3SbF20, polymorph S11

The nominal charges in CeV3SbF20 are Ce +3, V +4, Sb +5 and F -1. A structure search gave the polymorphs and their orderings their names. “The learned potential” is the interatomic potential of that search. Our DFT code, like VASP, is a plane-wave DFT code. r²SCAN+EpsX is a hybrid whose share of exact exchange is set by the crystal's calculated ε∞. These logs supplement a report on the compound, whose other calculations supply the inputs that aren't derived here.

S11, an ordered state, as partly relaxed in r²SCAN+rVV10 with no U, in fractional coordinates:
P1; a 5.300, b 10.622, c 13.266, α 79.9, β 80.0, γ 77.5
Ce 0.464 0.595 0.437
Ce 0.951 0.108 0.949
V 0.355 0.074 0.187
V 0.869 0.890 0.338
V 0.050 0.300 0.516
V 0.879 0.567 0.675
V 0.382 0.395 0.836
V 0.558 0.812 0.020
Sb 0.963 0.005 0.699
Sb 0.775 0.499 0.184
F 0.601 0.794 0.372
F 0.158 0.989 0.301
F 0.088 0.854 0.785
F 0.213 0.961 0.587
F 0.346 0.952 0.951
F 0.462 0.907 0.143
F 0.863 0.175 0.616
F 0.714 0.066 0.815
F 0.687 0.958 0.655
F 0.645 0.031 0.263
F 0.092 0.748 0.404
F 0.168 0.092 0.762
F 0.559 0.529 0.748
F 0.781 0.970 0.444
F 0.330 0.227 0.569
F 0.064 0.217 0.416
F 0.204 0.437 0.443
F 0.273 0.224 0.224
F 0.977 0.834 0.219
F 0.043 0.485 0.793
F 0.217 0.263 0.915
F 0.204 0.588 0.597
F 0.746 0.336 0.260
F 0.125 0.459 0.130
F 0.714 0.396 0.487
F 0.952 0.399 0.635
F 0.305 0.732 0.072
F 0.434 0.569 0.255
F 0.652 0.466 0.070
F 0.718 0.627 0.555
F 0.699 0.303 0.879
F 0.868 0.555 0.302
F 0.571 0.134 0.066
F 0.310 0.498 0.928
F 0.703 0.742 0.913
F 0.776 0.679 0.114
F 0.835 0.908 0.999
F 0.821 0.717 0.712
F 0.436 0.324 0.724
F 0.080 0.102 0.108
Ce has 8 F at 2.29–2.55 Å; V has 6 F at 1.69–2.01 Å; Sb has 6 F at 1.85–1.97 Å.
By those neighbours, no two Ce share an anion; the V polyhedra share corners with one another and form chains; no two Sb share an anion. All the bonds between cations and anions together form sheets.

A calculation below may use another cell or other axes, or relax the structure again.

## Magnetism of CeV3SbF20, polymorph S11

These runs look for the magnetic ground state. They fix a Hubbard U, try several fillings of the open shells, and go on to compare spin orders where there are any to compare.

Starting structure, polymorph S11, from a relaxation in r²SCAN+rVV10 that didn't meet its tolerances
atoms  volume (Å³ an atom)
50     14.215

Our DFT code, linear response in r²SCAN+U, polymorph S11, in a first state, with U in = Ce 4.0 eV, V 4.0 eV, cell repeated 1×1×1
Crystal: 50 atoms, lattice volume = 710.727 Å³
V (atom 40 and its equivalents): n₀ = 2.7998, χ₀ = -0.3116 eV⁻¹, χ = -0.1188 eV⁻¹, U = 5.209 eV
V (atom 41 and its equivalents): n₀ = 2.8352, χ₀ = -0.3073 eV⁻¹, χ = -0.1176 eV⁻¹, U = 5.247 eV
V (atom 42 and its equivalents): n₀ = 2.8396, χ₀ = -0.3066 eV⁻¹, χ = -0.1177 eV⁻¹, U = 5.235 eV
V (atom 43 and its equivalents): n₀ = 2.8039, χ₀ = -0.3087 eV⁻¹, χ = -0.1187 eV⁻¹, U = 5.183 eV
V (atom 44 and its equivalents): n₀ = 2.8383, χ₀ = -0.3077 eV⁻¹, χ = -0.1175 eV⁻¹, U = 5.259 eV
V (atom 45 and its equivalents): n₀ = 2.8382, χ₀ = -0.3080 eV⁻¹, χ = -0.1178 eV⁻¹, U = 5.245 eV
Ce (atom 48 and its equivalents): n₀ = 1.1310, χ₀ = -0.0279 eV⁻¹, χ = -0.0251 eV⁻¹, U = 4.051 eV
Ce (atom 49 and its equivalents): n₀ = 1.1309, χ₀ = -0.0284 eV⁻¹, χ = -0.0254 eV⁻¹, U = 4.137 eV

Our DFT code, linear response in r²SCAN+U, polymorph S11, in the lowest state of the search below, with U in = Ce 4.09 eV, V 5.23 eV, cell repeated 1×1×1
Crystal: 50 atoms, lattice volume = 710.727 Å³
V (atom 40 and its equivalents): n₀ = 2.7555, χ₀ = -0.3006 eV⁻¹, χ = -0.1171 eV⁻¹, U = 5.210 eV
V (atom 41 and its equivalents): n₀ = 2.7922, χ₀ = -0.2978 eV⁻¹, χ = -0.1162 eV⁻¹, U = 5.247 eV
V (atom 42 and its equivalents): n₀ = 2.7969, χ₀ = -0.2969 eV⁻¹, χ = -0.1162 eV⁻¹, U = 5.237 eV
V (atom 43 and its equivalents): n₀ = 2.7597, χ₀ = -0.2979 eV⁻¹, χ = -0.1171 eV⁻¹, U = 5.185 eV
V (atom 44 and its equivalents): n₀ = 2.7955, χ₀ = -0.2983 eV⁻¹, χ = -0.1161 eV⁻¹, U = 5.259 eV
V (atom 45 and its equivalents): n₀ = 2.7955, χ₀ = -0.2983 eV⁻¹, χ = -0.1163 eV⁻¹, U = 5.247 eV
Ce (atom 48 and its equivalents): n₀ = 1.1301, χ₀ = -0.0270 eV⁻¹, χ = -0.0244 eV⁻¹, U = 3.942 eV
Ce (atom 49 and its equivalents): n₀ = 1.1302, χ₀ = -0.0272 eV⁻¹, χ = -0.0246 eV⁻¹, U = 3.997 eV

U by element, polymorph S11. The U used comes from the state before the last search, as the mean over that element's sites, and the last column is how far it moves when recalculated in that search's lowest state
element  U used (eV)  from             change (eV)
Ce       4.09         linear response  -0.12
V        5.23         linear response  0.0

Occupation-matrix control in r²SCAN+U, polymorph S11, V with 1 electrons: 5 of 5 starts converged (the shell has 5 high-spin fillings), and the lowest 5 are listed
start            above lowest (eV an ion)  gap (eV)  moments (μB)
↑ yz, ↓ none     0.0000                    1.38      V |m| 0.76 to 0.79 Ce +0.94,+0.94
↑ xz, ↓ none     0.0000                    1.38      V |m| 0.76 to 0.79 Ce +0.94,+0.94
↑ x2-y2, ↓ none  0.0000                    1.38      V |m| 0.76 to 0.79 Ce +0.94,+0.94
↑ z2, ↓ none     0.0000                    1.38      V |m| 0.76 to 0.79 Ce +0.94,+0.94
↑ xy, ↓ none     0.2096                    1.44      V |m| 0.75 to 0.79 Ce +0.94,+0.93

Occupation-matrix control in r²SCAN+U, polymorph S11, Ce with 1 electrons: 11 of 11 starts converged (its two orbital bases give 11 distinct high-spin fillings), and the lowest 10 are listed.

start                above lowest (eV an ion)  gap (eV)  moments (μB)
↑ x(y2-z2), ↓ none   0.0000                    1.38      V |m| 0.76 to 0.79 Ce +0.94,+0.94
↑ xz2, ↓ none        0.0000                    1.38      V |m| 0.76 to 0.79 Ce +0.94,+0.94
↑ yz2, ↓ none        0.0000                    1.38      V |m| 0.76 to 0.79 Ce +0.94,+0.94
↑ y(z2-x2), ↓ none   0.0000                    1.38      V |m| 0.76 to 0.79 Ce +0.94,+0.94
↑ x(x2-3y2), ↓ none  0.0000                    1.38      V |m| 0.76 to 0.79 Ce +0.94,+0.94
↑ x3, ↓ none         0.0000                    1.38      V |m| 0.76 to 0.79 Ce +0.94,+0.94
↑ y(3x2-y2), ↓ none  0.0000                    1.38      V |m| 0.76 to 0.79 Ce +0.94,+0.94
↑ xyz, ↓ none        0.0000                    1.38      V |m| 0.76 to 0.79 Ce +0.94,+0.94
↑ z(x2-y2), ↓ none   0.0508                    1.31      V |m| 0.77 to 0.79 Ce +0.94,+0.94
↑ z3, ↓ none         0.1765                    1.02      V |m| 0.77 to 0.79 Ce +0.93,+0.93

U-ramping in r²SCAN+U, polymorph S11
share of U  E (eV)        gap (eV)
0           -76111.68893  0.107
0.1         -76109.1392   0.126
0.2         -76106.6225   0.136
0.4         -76101.69562  0.172
0.6         -76096.91097  0.381
0.8         -76092.24274  0.848
1           -76087.66799  1.372

The routes to the ground state at that U, polymorph S11. Each is named for its start, which the run is free to leave. The fillings tried have the nominal charge's count of electrons, or one within an electron of it. Where none of them beat the state that the search began with, an element's lowest filling is that state's
route                          E (eV)        gap (eV)  moments (μB)
lowest of all                  -76087.67234  1.381     V +0.77,+0.79,+0.76,+0.77,+0.79,+0.77 Ce +0.94,+0.94
each element's lowest filling  -76087.67222  1.378     V +0.77,+0.79,+0.76,+0.77,+0.79,+0.77 Ce +0.94,+0.94
Our code's search              -76087.67234  1.381     V +0.77,+0.79,+0.76,+0.77,+0.79,+0.77 Ce +0.94,+0.94
U-ramping                      -76087.66799  1.372     V +0.77,+0.79,+0.76,+0.77,+0.79,+0.77 Ce +0.94,+0.94

Unlike fillings after relaxation of the cell and atoms in r²SCAN+U+D4, polymorph S11. The spin orders are calculated on filling 3
state      atoms  volume (Å³ an atom)  space group  E (eV)        gap (eV)  moments (μB)
filling 1  50     14.761               P1           -76090.14329  2.076     V +0.77,+0.79,+0.78,+0.77,+0.79,+0.78 Ce +0.94,+0.95
filling 2  50     14.756               P1           -76090.14456  2.071     V +0.77,+0.79,+0.78,+0.77,+0.79,+0.78 Ce +0.94,+0.95
filling 3  50     14.756               P1           -76090.14456  2.071     V +0.77,+0.79,+0.78,+0.77,+0.79,+0.78 Ce +0.94,+0.95

The primitive cell to which the supercells and wavevectors below refer, and its spins, polymorph S11
a =   5.4250  -0.2037  -0.1159  (Å; length 5.430)
b =   1.9522  10.3055   0.1457  (Å; length 10.490)
c =   2.0006   2.0295  13.0986  (Å; length 13.405)
element  fractional position   moment (μB)
V        0.3794 0.0833 0.1943  +0.77
V        0.8944 0.8858 0.3334  +0.79
V        0.0273 0.2863 0.5173  +0.78
V        0.9193 0.5670 0.6585  +0.77
V        0.4121 0.4069 0.8288  +0.79
V        0.5198 0.8214 0.0290  +0.78
Ce       0.4737 0.5814 0.4231  +0.94
Ce       0.9484 0.1220 0.9556  +0.95

Collinear spin orders in r²SCAN+U, polymorph S11, with the occupation matrices held (which in tests changed such energies by up to about a third): the lowest 14 of 38, each against parallel spins in its own supercell (rows of the matrix on the primitive cell)
supercell    spins             above parallel (meV a primitive cell)  gap (eV)
100/010/001  uddduudu          -5.259                                 2.07
100/010/001  uduududd          -4.767                                 2.07
100/010/001  ududuudu          -4.272                                 2.07
100/010/001  uddududd          -3.945                                 2.07
100/010/001  uddduddd          -3.677                                 2.07
100/011/002  uuuduuuudddudddd  -3.530                                 2.08
100/010/001  uddudddd          -3.510                                 2.08
100/020/001  dddudddduuuduuuu  -3.487                                 2.08
100/010/002  dududuududududdu  -3.450                                 2.07
100/010/001  uddduuud          -3.441                                 2.07
100/020/001  uududuudddududdu  -3.427                                 2.08
100/010/001  udududdu          -3.400                                 2.07
110/020/001  uududdudduuduudu  -3.390                                 2.08
100/011/002  ddududduuududuud  -3.384                                 2.07

The order that is called the lowest from here on, polymorph S11
uddduudu in 100/010/001

Our DFT code, HSE06, polymorph S11, the lowest order, run in supercell 100/010/001
Crystal: 50 atoms, lattice volume = 737.785 Å³
Magnetization: 0.0000 μB (206.0000 up, 206.0000 down)
Absolute magnetization: 8.9327 μB (∫|ρ↑−ρ↓|, with the PAW one-centre terms)
E sigma→0 (E₀):  -75965.796324 eV

Our DFT code, HSE06, polymorph S11, a rival (uduududd in 100/010/001), run in supercell 100/010/001
Crystal: 50 atoms, lattice volume = 737.785 Å³
Magnetization: 0.0000 μB (206.0000 up, 206.0000 down)
Absolute magnetization: 8.9241 μB (∫|ρ↑−ρ↓|, with the PAW one-centre terms)
E sigma→0 (E₀):  -75965.796276 eV

That rival above the lowest order, polymorph S11. It is the closest among the orders that fit one supercell with the lowest, kept their moments before the hybrid and differ from it in the fitted pairs' alignments. The hybrid's difference is rounded to a hundredth of a meV
functional  meV a primitive cell
r²SCAN+U    0.492
HSE06       0.050

No Monte Carlo for polymorph S11, as the fit doesn't determine the couplings: it misses an order that is left out by over two fifths of the rms energy
range of the orders' energies, a spin, over k_B (K): 12.4

The lowest order after its own relaxation in r²SCAN+U+D4, polymorph S11
state         atoms  volume (Å³ an atom)  space group  E (eV)        gap (eV)  moments (μB)
lowest order  50     14.749               P1           -76090.15027  2.081     V +0.77,-0.79,-0.78,-0.77,+0.79,+0.78 Ce -0.94,+0.95



Our DFT code, the run with spin–orbit coupling, polymorph S11. Fully relativistic potentials give this energy a zero of its own.
r²SCAN+U gives a shell that isn't half full too little orbital moment, in an f shell by several times, so its orbital and total moments here are unreliable
Magnetization: |M| = 0.0002 μB,  M = (+0.0002, -0.0001, -0.0001) μB
E sigma→0 (E₀):  -76030.086360 eV
--- Hubbard shell moments (per corrected site; Tr N in electrons; μ in μ_B) ---
  shell 0 (V): Tr N=2.7495  μ_S=(+1.0325, -0.0001, +0.0002)  μ_L=(-0.0221, -0.0004, -0.0004)  μ=(+1.0104, -0.0005, -0.0002)
  shell 1 (V): Tr N=2.7780  μ_S=(-1.0578, -0.0001, +0.0001)  μ_L=(+0.0176, -0.0004, -0.0001)  μ=(-1.0402, -0.0005, -0.0000)
  shell 2 (V): Tr N=2.7871  μ_S=(-1.0321, -0.0001, -0.0000)  μ_L=(+0.0234, +0.0084, +0.0077)  μ=(-1.0088, +0.0083, +0.0076)
  shell 3 (V): Tr N=2.7562  μ_S=(-1.0280, -0.0001, +0.0002)  μ_L=(+0.0229, +0.0015, +0.0003)  μ=(-1.0052, +0.0014, +0.0005)
  shell 4 (V): Tr N=2.7855  μ_S=(+1.0634, -0.0001, +0.0001)  μ_L=(-0.0163, -0.0005, -0.0000)  μ=(+1.0470, -0.0006, +0.0001)
  (the other shells' lines are left out)

Our DFT code, high-frequency dielectric tensor by linear response in HSE06, polymorph S11, and the hybrid's share of exact exchange
  2.238    0.005    0.001
  0.005    2.235   -0.012
  0.001   -0.012    2.263
3 / trace = 3 / 6.736 = 0.445

On the structure relaxed in r2SCAN+EpsX+D4, polymorph S11 (50 atoms, P1, 14.385 Å³ an atom). The gaps are between the points of a coarse k-mesh, and so are upper limits
method and order                E (eV)        gap (eV)  net moment (μB)  moments (μB)
r2SCAN+EpsX+D4, lowest order    -76066.59278  6.17      0.0              V +0.74,-0.76,-0.74,-0.74,+0.75,+0.74 Ce -0.95,+0.95
r2SCAN+EpsX+D4, parallel spins  -76066.57973  6.165     6.0              V +0.74,+0.76,+0.74,+0.74,+0.76,+0.74 Ce +0.95,-0.95
HSE06+D4, lowest order          -75970.00115  2.199     0.0              V +0.72,-0.73,-0.71,-0.71,+0.73,+0.71 Ce -0.94,+0.94
runs in which some moments turned over or changed size, to under a third, and which so ended in another state than they started in: that relaxation; the first row; the second row; the third row
the first row thereby came back to the order in which that relaxation began

The lowest order's own cell after that relaxation, and its moments over 0.3 μB, polymorph S11. Some moments turned over or were lost in that relaxation, so this is no longer the lowest order
a =   5.3931  -0.1813  -0.1030  (Å; length 5.397)
b =   1.9813  10.2269   0.1743  (Å; length 10.419)
c =   2.0263   2.0531  12.9614  (Å; length 13.279)
element  fractional position   moment (μB)
V        0.3779 0.0841 0.1942  +0.74
V        0.8938 0.8862 0.3316  -0.76
V        0.0313 0.2883 0.5187  -0.74
V        0.9147 0.5682 0.6587  -0.74
V        0.4099 0.4044 0.8280  +0.76
V        0.5185 0.8207 0.0319  +0.74
Ce       0.4741 0.5814 0.4231  -0.95
Ce       0.9481 0.1192 0.9555  -0.95

### Limits

An order is the lowest only among the collinear ones that were tried, and on the one state of the open shells that they started from. Any temperature is for classical spins with fitted couplings. For an open f shell that isn't half filled, those leave out the shell's large anisotropy, and the temperature is no prediction.

## Thermal expansion and heat capacity of polymorph S11

The phonons here are calculated in the learned interatomic potential that was used for the structure search.

A harmonic crystal doesn't expand. A real one does because its frequencies change with strain, so that straining it can lower the phonons' free energy at the cost of some elastic energy. Two routes are taken. The first expands to first order about the static structure, which gives every direction. The second finds the least of the free energy over several volumes, which also gives the bulk modulus against temperature, but it keeps the static shape of the cell at each volume. Neither includes the change of frequency that the phonons' own amplitudes bring.

### Polymorph S11

The structure (P1, 50 atoms) was taken from DFT and relaxed again in the learned potential, since phonons need a structure at rest in the forces that are used. Its volume went from 14.214 to 14.486 Å³ per atom, a change of 1.9%, and the furthest that an atom moved within the cell was 0.497 Å. The conventional cell is then a = 5.383, b = 10.485 and c = 13.310 Å, with α = 78.9°, β = 82.6° and γ = 81.0°.

The force constants come from moving each of the 50 atoms of the primitive cell by ±0.02 Å along three axes, in a supercell of 3000 atoms whose shortest repeat is 36.4 Å. On a mesh of 12×6×4 wave vectors, which avoids Γ, the frequencies reach 25.77 THz and average 9.45 THz. The lowest is 0.19 THz, so none is imaginary.

The mesh's modes are spread as follows, per atom of the crystal. Each mode is divided among the elements by their shares of its kinetic energy.

| Frequency (THz) | All | F | V | Sb | Ce |
| --- | --- | --- | --- | --- | --- |
| 0.00 to 0.86 | 0.0242 | 0.0119 | 0.0040 | 0.0038 | 0.0045 |
| 0.86 to 1.72 | 0.1264 | 0.0740 | 0.0142 | 0.0270 | 0.0112 |
| 1.72 to 2.58 | 0.1942 | 0.1407 | 0.0230 | 0.0185 | 0.0119 |
| 2.58 to 3.44 | 0.2147 | 0.1704 | 0.0202 | 0.0067 | 0.0175 |
| 3.44 to 4.30 | 0.2014 | 0.1536 | 0.0131 | 0.0049 | 0.0298 |
| 4.30 to 5.16 | 0.1964 | 0.1575 | 0.0160 | 0.0049 | 0.0180 |
| 5.16 to 6.01 | 0.1608 | 0.1413 | 0.0107 | 0.0011 | 0.0078 |
| 6.01 to 6.87 | 0.1900 | 0.1705 | 0.0139 | 0.0010 | 0.0046 |
| 6.87 to 7.73 | 0.1432 | 0.1234 | 0.0144 | 0.0026 | 0.0028 |
| 7.73 to 8.59 | 0.2057 | 0.1736 | 0.0180 | 0.0118 | 0.0022 |
| 8.59 to 9.45 | 0.2171 | 0.1768 | 0.0292 | 0.0072 | 0.0039 |
| 9.45 to 10.31 | 0.1260 | 0.0985 | 0.0221 | 0.0022 | 0.0032 |
| 10.31 to 11.17 | 0.1100 | 0.0956 | 0.0106 | 0.0031 | 0.0007 |
| 11.17 to 12.03 | 0.0900 | 0.0636 | 0.0240 | 0.0011 | 0.0013 |
| 12.89 to 13.75 | 0.0400 | 0.0344 | 0.0054 | 0.0001 | 0.0001 |
| 14.61 to 15.47 | 0.1251 | 0.1042 | 0.0205 | 0.0003 | 0.0001 |
| 15.47 to 16.33 | 0.1001 | 0.0828 | 0.0159 | 0.0014 | 0.0001 |
| 16.33 to 17.18 | 0.0332 | 0.0264 | 0.0063 | 0.0004 | 0.0001 |
| 17.18 to 18.04 | 0.0496 | 0.0402 | 0.0090 | 0.0003 | 0.0001 |
| 18.04 to 18.90 | 0.0653 | 0.0558 | 0.0069 | 0.0026 | 0.0001 |
| 18.90 to 19.76 | 0.0632 | 0.0534 | 0.0093 | 0.0005 | 0.0001 |
| 19.76 to 20.62 | 0.0035 | 0.0028 | 0.0007 | 0.0000 | 0.0000 |
| 20.62 to 21.48 | 0.1169 | 0.1031 | 0.0029 | 0.0109 | 0.0000 |
| 21.48 to 22.34 | 0.0676 | 0.0535 | 0.0071 | 0.0070 | 0.0000 |
| 22.34 to 23.20 | 0.0212 | 0.0162 | 0.0047 | 0.0003 | 0.0000 |
| 23.20 to 24.06 | 0.0342 | 0.0243 | 0.0097 | 0.0001 | 0.0000 |
| 24.06 to 24.92 | 0.0539 | 0.0345 | 0.0192 | 0.0002 | 0.0000 |
| 24.92 to 25.78 | 0.0261 | 0.0170 | 0.0091 | 0.0001 | 0.0000 |

#### Heat capacity and entropy

With x = hν/kT, a mode adds k·x²eˣ/(eˣ − 1)² to the heat capacity, k[x/(eˣ − 1) − ln(1 − e⁻ˣ)] to the entropy, and hν/2 + kT ln(1 − e⁻ˣ) to the free energy. These are averaged over the mesh, and given per atom. The mean square frequency is 131.59 THz², which corresponds to a Debye temperature of (h/k)·√(5⟨ν²⟩/3) = 711 K.

| T (K) | Free energy (meV) | Energy (meV) | Entropy (k) | Cv (k) | Cv (J/(g K)) |
| --- | --- | --- | --- | --- | --- |
| 0 | 58.61 | 58.61 | 0.0000 | 0.0000 | 0.0000 |
| 30 | 58.51 | 58.83 | 0.1227 | 0.2544 | 0.0666 |
| 40 | 58.37 | 59.11 | 0.2161 | 0.4027 | 0.1053 |
| 50 | 58.14 | 59.52 | 0.3220 | 0.5523 | 0.1445 |
| 75 | 57.13 | 61.10 | 0.6144 | 0.9073 | 0.2373 |
| 100 | 55.48 | 63.40 | 0.9188 | 1.2145 | 0.3177 |
| 125 | 53.18 | 66.30 | 1.2181 | 1.4697 | 0.3844 |
| 150 | 50.24 | 69.70 | 1.5053 | 1.6811 | 0.4397 |
| 200 | 42.59 | 77.68 | 2.0362 | 2.0062 | 0.5248 |
| 250 | 32.78 | 86.85 | 2.5102 | 2.2379 | 0.5854 |
| 300 | 21.03 | 96.87 | 2.9337 | 2.4048 | 0.6290 |
| 350 | 7.56 | 107.51 | 3.3140 | 2.5265 | 0.6609 |
| 400 | −7.47 | 118.60 | 3.6576 | 2.6167 | 0.6844 |
| 450 | −23.92 | 130.03 | 3.9699 | 2.6846 | 0.7022 |
| 500 | −41.65 | 141.71 | 4.2556 | 2.7368 | 0.7159 |
| 600 | −80.55 | 165.63 | 4.7615 | 2.8096 | 0.7349 |
| 700 | −123.51 | 190.06 | 5.1984 | 2.8565 | 0.7472 |
| 800 | −169.99 | 214.82 | 5.5820 | 2.8882 | 0.7555 |
| 900 | −219.59 | 239.81 | 5.9235 | 2.9107 | 0.7613 |
| 1000 | −271.99 | 264.97 | 6.2311 | 2.9270 | 0.7656 |

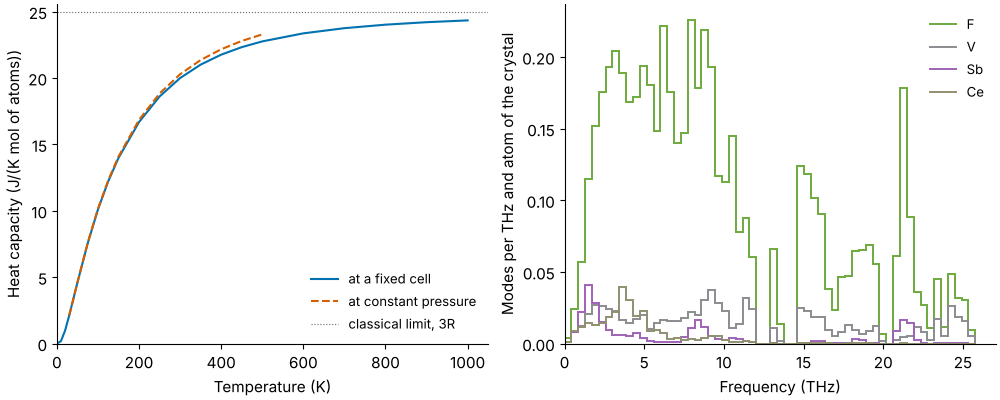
The lattice's heat capacity in S11 (left), and the density of the phonons from which it comes, divided among the elements by their shares of each mode's kinetic energy (right). The curve at constant pressure ends before the strain from warming passes 1.7% in the mean or 3% in one direction.

#### Stiffness

The cell was strained by ±0.6% in each of the six Voigt directions, with shears as engineering strains, and its atoms were relaxed each time. x, y and z are the Cartesian axes in which the conventional cell's unit vectors are a = (0.999, −0.033, −0.019), b = (0.189, 0.982, 0.014), c = (0.152, 0.153, 0.976). Stresses are in GPa, and positive in tension.

| Strain | xx | yy | zz | yz | xz | xy | Energy (meV/atom) | Largest shift (Å) |
| --- | --- | --- | --- | --- | --- | --- | --- | --- |
| +xx | 0.281 | 0.056 | 0.100 | −0.056 | 0.008 | −0.017 | 0.079 | 0.023 |
| −xx | −0.291 | −0.060 | −0.103 | 0.055 | −0.008 | 0.017 | 0.082 | 0.022 |
| +yy | 0.054 | 0.132 | 0.057 | −0.032 | 0.002 | −0.024 | 0.037 | 0.040 |
| −yy | −0.061 | −0.153 | −0.063 | 0.032 | −0.003 | 0.021 | 0.044 | 0.039 |
| +zz | 0.097 | 0.057 | 0.202 | −0.045 | 0.006 | −0.012 | 0.058 | 0.047 |
| −zz | −0.104 | −0.062 | −0.215 | 0.040 | −0.006 | 0.012 | 0.061 | 0.047 |
| +yz | −0.057 | −0.033 | −0.043 | 0.052 | −0.003 | 0.021 | 0.017 | 0.034 |
| −yz | 0.054 | 0.031 | 0.043 | −0.055 | 0.002 | −0.021 | 0.018 | 0.035 |
| +xz | 0.007 | 0.002 | 0.005 | −0.003 | 0.173 | −0.091 | 0.050 | 0.019 |
| −xz | −0.009 | −0.004 | −0.007 | 0.002 | −0.173 | 0.091 | 0.050 | 0.019 |
| +xy | −0.018 | −0.025 | −0.012 | 0.020 | −0.091 | 0.083 | 0.025 | 0.022 |
| −xy | 0.016 | 0.019 | 0.009 | −0.019 | 0.091 | −0.084 | 0.026 | 0.022 |

Each column of the stiffness is the difference between two such stresses over 0.012. So C₁₁ = (0.281 − (−0.291))/0.012 = 47.7 GPa. Making the matrix symmetric and giving it the relaxed structure's symmetry changes no entry by more than 0.1 GPa.

| C (GPa) | xx | yy | zz | yz | xz | xy |
| --- | --- | --- | --- | --- | --- | --- |
| xx | 47.7 | 9.6 | 16.8 | −9.2 | 1.4 | −2.9 |
| yy | 9.6 | 23.8 | 10.0 | −5.3 | 0.4 | −3.7 |
| zz | 16.8 | 10.0 | 34.7 | −7.1 | 1.0 | −1.9 |
| yz | −9.2 | −5.3 | −7.1 | 8.9 | −0.4 | 3.4 |
| xz | 1.4 | 0.4 | 1.0 | −0.4 | 28.9 | −15.1 |
| xy | −2.9 | −3.7 | −1.9 | 3.4 | −15.1 | 13.8 |

Its least eigenvalue is 2.9 GPa, so it resists every strain. Its inverse is the compliance S, and one over the sum of S's upper left nine entries is the static bulk modulus under even pressure, 12.9 GPa.

#### Grüneisen parameters

The force constants were calculated again in each of the twelve strained cells. A mode with eigenvector e and angular frequency ω then has γᵢ = −⟨e|∂D/∂εᵢ|e⟩/(2ω²) = −∂ln ω/∂εᵢ, where D is the dynamical matrix, and its volume parameter is the mean of γ along x, y and z. The optical modes at Γ are these. Modes within 0.005 THz share their mean. No separate long-range electric term is added to the phonons, so the splitting of longitudinal from transverse optical modes is missing at Γ and rough near it.

| Mode | THz | Mostly | γ xx | γ yy | γ zz | γ volume |
| --- | --- | --- | --- | --- | --- | --- |
| 4 | 0.78 | F 52% | 0.75 | 4.36 | 3.10 | 2.74 |
| 5 | 1.06 | F 56% | 2.02 | 2.65 | 1.18 | 1.95 |
| 6 | 1.31 | F 75% | 0.74 | 0.20 | −0.34 | 0.20 |
| 7 | 1.34 | F 54% | 2.17 | 1.33 | 1.32 | 1.60 |
| 8 | 1.64 | F 60% | 2.29 | 2.90 | 1.29 | 2.16 |
| 9 | 1.78 | F 75% | −0.05 | 0.88 | −0.78 | 0.02 |
| 10 | 1.84 | F 65% | 0.21 | 0.51 | −0.02 | 0.23 |
| 11 | 1.95 | F 60% | −0.16 | 0.52 | −0.21 | 0.05 |
| 12 | 1.98 | F 86% | −0.12 | 0.43 | 0.24 | 0.19 |
| 13 | 2.04 | F 78% | −0.31 | 1.29 | 1.85 | 0.95 |
| 14 | 2.19 | F 79% | −0.26 | 0.32 | 0.21 | 0.09 |
| 15 | 2.26 | F 76% | 0.75 | 0.41 | 1.59 | 0.92 |
| 16 | 2.35 | F 79% | 0.72 | 1.67 | 2.35 | 1.58 |
| 17 | 2.46 | F 76% | 0.19 | 1.21 | 1.74 | 1.05 |
| 18 | 2.50 | F 79% | 1.07 | 1.05 | 1.20 | 1.11 |
| 19 | 2.65 | F 82% | 1.62 | 1.05 | 1.85 | 1.51 |
| 20 | 2.72 | F 75% | −0.12 | 0.30 | 1.11 | 0.43 |
| 21 | 2.79 | F 73% | −0.08 | 0.96 | 0.75 | 0.54 |
| 22 | 2.89 | F 74% | 1.90 | 0.84 | 2.44 | 1.73 |
| 23 | 2.92 | F 82% | 2.48 | 0.62 | 1.50 | 1.53 |
| 24 | 2.98 | F 77% | 0.85 | 1.41 | 1.38 | 1.22 |
| 25 | 3.04 | F 87% | 0.94 | 1.12 | 1.24 | 1.10 |
| 26 | 3.21 | F 74% | 0.34 | 0.55 | 1.60 | 0.83 |
| 27 | 3.27 | F 84% | 0.84 | 1.04 | 1.98 | 1.28 |
| 28 | 3.28 | F 85% | 1.43 | 0.59 | 1.86 | 1.29 |
| 29 | 3.42 | F 82% | 0.05 | 0.34 | 1.40 | 0.60 |
| 30 | 3.45 | F 92% | −0.14 | 0.33 | 0.82 | 0.34 |
| 31 | 3.63 | F 81% | 0.31 | 1.06 | 1.69 | 1.02 |
| 32 | 3.68 | F 81% | 0.45 | 1.41 | 1.50 | 1.12 |
| 33 | 3.73 | F 72% | 0.83 | 0.97 | 0.88 | 0.90 |
| 34 | 3.82 | F 76% | 0.51 | 1.61 | 1.53 | 1.22 |
| 35 | 3.87 | F 74% | 0.27 | 0.71 | 1.13 | 0.70 |
| 36 | 3.98 | F 74% | 0.09 | 0.65 | 0.75 | 0.50 |
| 37 | 4.07 | F 64% | 0.00 | 0.54 | 0.58 | 0.38 |
| 38 | 4.18 | F 79% | 0.45 | 0.48 | 0.83 | 0.59 |
| 39 | 4.24 | F 77% | 0.25 | 0.52 | 1.04 | 0.60 |
| 40 | 4.33 | F 81% | 0.40 | 0.14 | 0.56 | 0.37 |
| 41 | 4.58 | F 80% | 0.69 | 0.51 | 0.71 | 0.64 |
| 42 | 4.64 | F 82% | 1.16 | 0.79 | 1.17 | 1.04 |
| 43 | 4.71 | F 85% | 0.67 | 0.71 | 1.01 | 0.80 |
| 44 | 4.76 | F 83% | 1.02 | 0.87 | 0.97 | 0.95 |
| 45 | 4.87 | F 76% | 0.79 | 0.48 | 1.09 | 0.79 |
| 46 | 4.94 | F 80% | 1.23 | 1.13 | 1.07 | 1.14 |
| 47 | 5.01 | F 74% | 0.90 | 0.49 | 0.46 | 0.62 |
| 48 | 5.13 | F 90% | 0.73 | 0.26 | 0.84 | 0.61 |
| 49 | 5.14 | F 88% | 0.33 | 0.62 | 1.28 | 0.75 |
| 50 | 5.28 | F 94% | 0.64 | 0.90 | 0.83 | 0.79 |
| 51 | 5.43 | F 83% | 0.80 | 0.77 | 0.93 | 0.83 |
| 52 | 5.48 | F 90% | 0.64 | 0.41 | 0.35 | 0.47 |
| 53 | 5.53 | F 93% | 0.56 | 0.49 | 0.45 | 0.50 |
| 54 | 5.83 | F 87% | 0.87 | 0.27 | 0.33 | 0.49 |
| 55 | 5.95 | F 88% | 0.64 | 0.45 | 0.62 | 0.57 |
| 56 | 5.96 | F 80% | 0.92 | 0.40 | 0.28 | 0.53 |
| 57 | 6.01 | F 95% | 0.32 | 0.40 | 0.45 | 0.39 |
| 58 | 6.12 | F 87% | 0.29 | 0.25 | 0.37 | 0.30 |
| 59 | 6.13 | F 83% | 0.58 | 0.16 | 0.30 | 0.35 |
| 60 | 6.26 | F 85% | 0.01 | −0.03 | 0.16 | 0.05 |
| 61 | 6.30 | F 96% | 0.71 | 0.38 | 0.64 | 0.57 |
| 62 | 6.43 | F 93% | 0.33 | 0.51 | 0.42 | 0.42 |
| 63 | 6.60 | F 90% | 0.30 | 0.34 | 0.42 | 0.36 |
| 64 | 6.70 | F 92% | 0.25 | 0.42 | 0.23 | 0.30 |
| 65 | 6.80 | F 90% | 0.44 | 0.23 | 0.42 | 0.36 |
| 66 | 6.95 | F 79% | 0.42 | 0.16 | 0.05 | 0.21 |
| 67 | 7.02 | F 86% | 0.39 | 0.40 | 0.20 | 0.33 |
| 68 | 7.22 | F 81% | 0.49 | 0.10 | 0.07 | 0.22 |
| 69 | 7.34 | F 82% | 0.36 | 0.15 | 0.06 | 0.19 |
| 70 | 7.39 | F 93% | 0.17 | 0.49 | 0.31 | 0.33 |
| 71 | 7.49 | F 80% | 0.28 | 0.08 | 0.06 | 0.14 |
| 72 | 7.62 | F 79% | 0.08 | 0.00 | 0.20 | 0.09 |
| 73 | 7.83 | F 90% | 0.73 | 0.15 | 0.14 | 0.34 |
| 74 | 7.96 | F 88% | 0.55 | 0.10 | 0.01 | 0.22 |
| 75 | 7.99 | F 88% | 0.67 | 0.26 | 0.30 | 0.41 |
| 76 | 8.04 | F 83% | 0.49 | 0.06 | −0.01 | 0.18 |
| 77 | 8.06 | F 89% | 0.71 | 0.21 | 0.15 | 0.36 |
| 78 | 8.13 | F 85% | 0.30 | 0.06 | 0.12 | 0.16 |
| 79 | 8.20 | F 83% | 0.23 | −0.05 | −0.06 | 0.04 |
| 80 | 8.34 | F 82% | 0.12 | 0.17 | 0.18 | 0.16 |
| 81 | 8.41 | F 83% | 0.14 | 0.17 | 0.39 | 0.23 |
| 82 | 8.49 | F 87% | 0.42 | 0.17 | 0.26 | 0.29 |
| 83 | 8.55 | F 87% | 0.40 | 0.12 | 0.20 | 0.24 |
| 84 | 8.69 | F 81% | 0.16 | 0.02 | 0.00 | 0.06 |
| 85 | 8.79 | F 82% | 0.40 | 0.18 | 0.28 | 0.29 |
| 86 | 8.85 | F 89% | 0.32 | 0.10 | 0.07 | 0.16 |
| 87 | 8.92 | F 82% | 0.09 | 0.17 | 0.26 | 0.17 |
| 88 | 8.97 | F 90% | 0.74 | 0.29 | 0.29 | 0.44 |
| 89 | 9.09 | F 81% | 0.23 | 0.14 | 0.11 | 0.16 |
| 90 | 9.20 | F 73% | 0.18 | 0.27 | 0.20 | 0.22 |
| 91 | 9.25 | F 79% | 0.18 | 0.11 | 0.28 | 0.19 |
| 92 | 9.33 | F 68% | 0.33 | 0.34 | 0.22 | 0.30 |
| 93 | 9.37 | F 86% | 0.28 | 0.20 | 0.16 | 0.22 |
| 94 | 9.42 | F 87% | 0.16 | 0.18 | 0.38 | 0.24 |
| 95 | 9.69 | F 72% | 0.48 | 0.23 | 0.28 | 0.33 |
| 96 | 9.72 | F 70% | 0.46 | 0.12 | 0.20 | 0.26 |
| 97 | 9.85 | F 80% | 0.15 | 0.04 | 0.16 | 0.12 |
| 98 | 9.96 | F 67% | 0.34 | 0.08 | 0.13 | 0.19 |
| 99 | 10.12 | F 76% | 0.54 | 0.09 | 0.35 | 0.33 |
| 100 | 10.21 | F 85% | 0.28 | 0.27 | 0.51 | 0.35 |
| 101 | 10.48 | F 86% | 0.22 | 0.11 | 0.24 | 0.19 |
| 102 | 10.55 | F 88% | 0.28 | 0.32 | 0.29 | 0.29 |
| 103 | 10.61 | F 91% | 0.39 | −0.01 | 0.36 | 0.25 |
| 104 | 10.76 | F 85% | 0.86 | 0.48 | 0.48 | 0.61 |
| 105 | 10.81 | F 77% | 0.43 | 0.29 | 0.14 | 0.29 |
| 106 | 10.91 | F 87% | 0.65 | 0.33 | 0.30 | 0.43 |
| 107 | 10.99 | F 65% | 1.00 | 0.53 | 0.63 | 0.72 |
| 108 | 11.32 | F 81% | 0.57 | 0.56 | 0.61 | 0.58 |
| 109 | 11.45 | F 67% | 0.93 | 0.28 | 0.52 | 0.58 |
| 110 | 11.86 | F 66% | 1.02 | 0.47 | 0.78 | 0.76 |
| 111 | 12.99 | F 81% | 0.56 | 0.91 | 0.09 | 0.52 |
| 112 | 13.29 | F 89% | 0.65 | 0.47 | 0.77 | 0.63 |
| 113 | 14.62 | F 77% | 0.80 | 0.38 | 0.55 | 0.58 |
| 114 | 14.83 | F 88% | 0.70 | 0.33 | 0.51 | 0.51 |
| 115 | 14.88 | F 84% | 0.37 | 0.37 | 0.51 | 0.41 |
| 116 | 14.99 | F 89% | 0.48 | 0.25 | 0.47 | 0.40 |
| 117 | 15.06 | F 83% | 0.46 | 0.30 | 0.56 | 0.44 |
| 118 | 15.11 | F 90% | 0.75 | 0.16 | 0.54 | 0.48 |
| 119 | 15.35 | F 75% | 0.80 | 0.24 | 0.47 | 0.50 |
| 120 | 15.73 | F 94% | −0.25 | −0.08 | −0.06 | −0.13 |
| 121 | 15.77 | F 86% | 0.36 | 0.42 | 0.34 | 0.38 |
| 122 | 15.80 | F 69% | 0.43 | 0.18 | 0.36 | 0.32 |
| 123 | 16.03 | F 81% | 0.33 | 0.31 | 0.36 | 0.33 |
| 124 | 16.09 | F 93% | −0.05 | 0.31 | 0.28 | 0.18 |
| 125 | 16.25 | F 69% | 0.23 | 0.19 | 0.58 | 0.33 |
| 126 | 17.13 | F 85% | 0.42 | 0.21 | 0.29 | 0.31 |
| 127 | 17.50 | F 79% | 0.30 | 0.05 | 0.23 | 0.19 |
| 128 | 17.94 | F 73% | 0.34 | 0.08 | 0.29 | 0.23 |
| 129 | 18.20 | F 85% | 0.13 | 0.05 | 0.11 | 0.10 |
| 130 | 18.46 | F 91% | 0.10 | 0.12 | 0.16 | 0.13 |
| 131 | 18.91 | F 91% | 0.22 | 0.16 | 0.03 | 0.14 |
| 132 | 19.24 | F 92% | 0.21 | 0.20 | 0.17 | 0.19 |
| 133 | 19.73 | F 87% | 0.27 | 0.14 | 0.24 | 0.22 |
| 134 | 19.81 | F 79% | 0.35 | 0.06 | 0.18 | 0.20 |
| 135 | 20.87 | F 82% | 0.06 | 0.05 | 0.09 | 0.07 |
| 136 | 21.10 | F 83% | 0.10 | 0.02 | 0.12 | 0.08 |
| 137 | 21.24 | F 89% | 0.07 | −0.04 | 0.05 | 0.03 |
| 138 | 21.28 | F 85% | 0.06 | −0.13 | 0.13 | 0.02 |
| 139 | 21.32 | F 92% | 0.08 | −0.04 | 0.06 | 0.03 |
| 140 | 21.36 | F 88% | 0.08 | −0.02 | 0.12 | 0.06 |
| 141 | 21.54 | F 84% | 0.10 | −0.07 | 0.06 | 0.03 |
| 142 | 21.68 | F 83% | 0.06 | 0.00 | 0.08 | 0.05 |
| 143 | 21.84 | F 77% | 0.15 | 0.03 | 0.15 | 0.11 |
| 144 | 22.56 | F 75% | 0.14 | 0.12 | 0.18 | 0.15 |
| 145 | 23.14 | F 80% | −0.03 | 0.10 | 0.09 | 0.05 |
| 146 | 23.59 | F 68% | 0.27 | 0.11 | 0.44 | 0.27 |
| 147 | 24.09 | F 65% | 0.03 | −0.04 | 0.00 | 0.00 |
| 148 | 24.64 | F 66% | 0.00 | 0.02 | 0.04 | 0.02 |
| 149 | 24.95 | F 59% | 0.04 | −0.06 | −0.01 | −0.01 |
| 150 | 25.29 | F 65% | −0.04 | 0.16 | 0.06 | 0.06 |

Over the whole mesh, with the branches numbered by frequency at each wave vector:

| Branch | Range (THz) | Mean γ | Its standard deviation | Heat capacity at 300 K (k) | Mostly |
| --- | --- | --- | --- | --- | --- |
| 1 | 0.19 to 1.26 | 2.88 | 1.87 | 0.998 | F 53% |
| 2 | 0.24 to 1.42 | 1.66 | 1.41 | 0.998 | F 55% |
| 3 | 0.36 to 1.50 | 1.55 | 1.13 | 0.997 | F 54% |
| 4 | 0.81 to 1.57 | 1.37 | 0.69 | 0.997 | F 54% |
| 5 | 1.03 to 1.64 | 1.13 | 0.83 | 0.996 | F 59% |
| 6 | 1.19 to 1.68 | 0.98 | 0.58 | 0.995 | F 61% |
| 7 | 1.35 to 1.76 | 0.99 | 0.51 | 0.995 | F 59% |
| 8 | 1.46 to 1.83 | 0.69 | 0.56 | 0.994 | F 62% |
| 9 | 1.60 to 1.88 | 0.54 | 0.46 | 0.993 | F 65% |
| 10 | 1.77 to 2.06 | 0.54 | 0.40 | 0.992 | F 68% |
| 11 | 1.84 to 2.18 | 0.63 | 0.43 | 0.992 | F 69% |
| 12 | 1.95 to 2.27 | 0.63 | 0.36 | 0.991 | F 73% |
| 13 | 1.99 to 2.34 | 0.55 | 0.29 | 0.990 | F 74% |
| 14 | 2.10 to 2.40 | 0.72 | 0.30 | 0.989 | F 73% |
| 15 | 2.20 to 2.49 | 0.75 | 0.24 | 0.988 | F 77% |
| 16 | 2.32 to 2.59 | 1.01 | 0.37 | 0.987 | F 77% |
| 17 | 2.40 to 2.64 | 0.92 | 0.37 | 0.987 | F 79% |
| 18 | 2.46 to 2.73 | 1.10 | 0.32 | 0.986 | F 79% |
| 19 | 2.53 to 2.79 | 1.17 | 0.27 | 0.985 | F 79% |
| 20 | 2.59 to 2.88 | 1.09 | 0.24 | 0.984 | F 77% |
| 21 | 2.69 to 2.95 | 1.20 | 0.22 | 0.983 | F 78% |
| 22 | 2.84 to 3.03 | 1.08 | 0.22 | 0.982 | F 78% |
| 23 | 2.92 to 3.12 | 1.15 | 0.26 | 0.981 | F 79% |
| 24 | 2.97 to 3.17 | 1.05 | 0.25 | 0.980 | F 80% |
| 25 | 3.06 to 3.26 | 0.99 | 0.21 | 0.979 | F 81% |
| 26 | 3.19 to 3.33 | 0.94 | 0.18 | 0.978 | F 81% |
| 27 | 3.24 to 3.42 | 0.99 | 0.21 | 0.977 | F 79% |
| 28 | 3.29 to 3.49 | 1.15 | 0.22 | 0.976 | F 82% |
| 29 | 3.38 to 3.56 | 1.03 | 0.30 | 0.975 | F 81% |
| 30 | 3.46 to 3.65 | 0.84 | 0.20 | 0.973 | F 79% |
| 31 | 3.57 to 3.70 | 0.75 | 0.18 | 0.972 | F 77% |
| 32 | 3.66 to 3.82 | 0.79 | 0.13 | 0.971 | F 70% |
| 33 | 3.72 to 3.88 | 0.88 | 0.13 | 0.970 | F 71% |
| 34 | 3.78 to 3.97 | 0.80 | 0.20 | 0.968 | F 73% |
| 35 | 3.86 to 4.05 | 0.72 | 0.11 | 0.967 | F 78% |
| 36 | 3.94 to 4.15 | 0.74 | 0.16 | 0.966 | F 78% |
| 37 | 4.02 to 4.23 | 0.60 | 0.19 | 0.964 | F 77% |
| 38 | 4.16 to 4.33 | 0.69 | 0.18 | 0.963 | F 78% |
| 39 | 4.25 to 4.41 | 0.56 | 0.15 | 0.961 | F 78% |
| 40 | 4.33 to 4.50 | 0.65 | 0.18 | 0.959 | F 79% |
| 41 | 4.48 to 4.59 | 0.71 | 0.12 | 0.957 | F 81% |
| 42 | 4.56 to 4.69 | 0.71 | 0.10 | 0.955 | F 80% |
| 43 | 4.66 to 4.79 | 0.73 | 0.19 | 0.954 | F 81% |
| 44 | 4.74 to 4.86 | 0.79 | 0.15 | 0.952 | F 80% |
| 45 | 4.80 to 4.95 | 0.85 | 0.13 | 0.951 | F 78% |
| 46 | 4.90 to 5.02 | 0.79 | 0.16 | 0.949 | F 80% |
| 47 | 4.96 to 5.11 | 0.86 | 0.16 | 0.948 | F 81% |
| 48 | 5.03 to 5.17 | 0.69 | 0.14 | 0.946 | F 83% |
| 49 | 5.13 to 5.29 | 0.59 | 0.10 | 0.944 | F 87% |
| 50 | 5.27 to 5.37 | 0.66 | 0.11 | 0.942 | F 91% |
| 51 | 5.32 to 5.43 | 0.63 | 0.11 | 0.940 | F 91% |
| 52 | 5.43 to 5.51 | 0.56 | 0.09 | 0.939 | F 91% |
| 53 | 5.53 to 5.71 | 0.50 | 0.10 | 0.935 | F 87% |
| 54 | 5.70 to 5.85 | 0.50 | 0.06 | 0.932 | F 86% |
| 55 | 5.82 to 5.96 | 0.55 | 0.07 | 0.929 | F 85% |
| 56 | 5.94 to 6.07 | 0.53 | 0.12 | 0.927 | F 87% |
| 57 | 6.00 to 6.11 | 0.53 | 0.09 | 0.926 | F 88% |
| 58 | 6.07 to 6.20 | 0.47 | 0.16 | 0.924 | F 88% |
| 59 | 6.12 to 6.25 | 0.40 | 0.15 | 0.922 | F 90% |
| 60 | 6.20 to 6.31 | 0.37 | 0.13 | 0.920 | F 90% |
| 61 | 6.31 to 6.43 | 0.48 | 0.07 | 0.918 | F 92% |
| 62 | 6.42 to 6.56 | 0.54 | 0.08 | 0.915 | F 93% |
| 63 | 6.54 to 6.69 | 0.33 | 0.11 | 0.912 | F 92% |
| 64 | 6.65 to 6.77 | 0.27 | 0.06 | 0.910 | F 90% |
| 65 | 6.74 to 6.85 | 0.32 | 0.09 | 0.907 | F 88% |
| 66 | 6.81 to 6.95 | 0.35 | 0.09 | 0.905 | F 84% |
| 67 | 6.95 to 7.11 | 0.34 | 0.07 | 0.901 | F 89% |
| 68 | 7.02 to 7.27 | 0.22 | 0.05 | 0.899 | F 86% |
| 69 | 7.19 to 7.36 | 0.23 | 0.04 | 0.895 | F 87% |
| 70 | 7.25 to 7.46 | 0.28 | 0.07 | 0.892 | F 89% |
| 71 | 7.37 to 7.59 | 0.24 | 0.10 | 0.889 | F 84% |
| 72 | 7.42 to 7.83 | 0.19 | 0.14 | 0.885 | F 84% |
| 73 | 7.55 to 7.88 | 0.33 | 0.08 | 0.882 | F 88% |
| 74 | 7.61 to 7.97 | 0.31 | 0.07 | 0.879 | F 86% |
| 75 | 7.76 to 8.02 | 0.26 | 0.05 | 0.877 | F 88% |
| 76 | 7.85 to 8.07 | 0.27 | 0.07 | 0.875 | F 87% |
| 77 | 7.91 to 8.13 | 0.24 | 0.07 | 0.873 | F 86% |
| 78 | 8.00 to 8.22 | 0.19 | 0.06 | 0.871 | F 85% |
| 79 | 8.08 to 8.31 | 0.15 | 0.06 | 0.868 | F 84% |
| 80 | 8.15 to 8.40 | 0.21 | 0.06 | 0.866 | F 84% |
| 81 | 8.23 to 8.45 | 0.20 | 0.07 | 0.864 | F 83% |
| 82 | 8.39 to 8.53 | 0.19 | 0.12 | 0.860 | F 81% |
| 83 | 8.43 to 8.68 | 0.14 | 0.08 | 0.857 | F 79% |
| 84 | 8.55 to 8.76 | 0.14 | 0.05 | 0.855 | F 81% |
| 85 | 8.64 to 8.82 | 0.19 | 0.07 | 0.852 | F 84% |
| 86 | 8.72 to 8.91 | 0.16 | 0.07 | 0.850 | F 83% |
| 87 | 8.76 to 8.96 | 0.23 | 0.06 | 0.848 | F 83% |
| 88 | 8.84 to 9.03 | 0.28 | 0.06 | 0.846 | F 83% |
| 89 | 8.93 to 9.12 | 0.22 | 0.06 | 0.843 | F 82% |
| 90 | 9.04 to 9.21 | 0.23 | 0.03 | 0.840 | F 83% |
| 91 | 9.08 to 9.32 | 0.25 | 0.03 | 0.838 | F 80% |
| 92 | 9.16 to 9.36 | 0.25 | 0.04 | 0.835 | F 78% |
| 93 | 9.27 to 9.42 | 0.23 | 0.03 | 0.833 | F 79% |
| 94 | 9.32 to 9.51 | 0.24 | 0.03 | 0.830 | F 79% |
| 95 | 9.50 to 9.68 | 0.25 | 0.06 | 0.826 | F 80% |
| 96 | 9.57 to 9.74 | 0.31 | 0.03 | 0.824 | F 75% |
| 97 | 9.78 to 9.88 | 0.16 | 0.02 | 0.817 | F 72% |
| 98 | 9.92 to 9.99 | 0.18 | 0.02 | 0.813 | F 71% |
| 99 | 9.99 to 10.09 | 0.15 | 0.07 | 0.811 | F 86% |
| 100 | 10.14 to 10.22 | 0.28 | 0.04 | 0.806 | F 85% |
| 101 | 10.36 to 10.48 | 0.20 | 0.01 | 0.797 | F 89% |
| 102 | 10.54 to 10.60 | 0.21 | 0.03 | 0.793 | F 90% |
| 103 | 10.60 to 10.69 | 0.28 | 0.05 | 0.790 | F 91% |
| 104 | 10.68 to 10.81 | 0.44 | 0.03 | 0.786 | F 90% |
| 105 | 10.83 to 11.03 | 0.17 | 0.08 | 0.779 | F 81% |
| 106 | 10.90 to 11.51 | 0.71 | 0.09 | 0.769 | F 73% |
| 107 | 11.01 to 11.61 | 0.64 | 0.05 | 0.764 | F 69% |
| 108 | 11.32 to 11.68 | 0.63 | 0.04 | 0.760 | F 74% |
| 109 | 11.46 to 11.76 | 0.64 | 0.05 | 0.756 | F 70% |
| 110 | 11.77 to 11.88 | 0.72 | 0.02 | 0.749 | F 69% |
| 111 | 13.00 to 13.10 | 0.51 | 0.01 | 0.704 | F 83% |
| 112 | 13.30 to 13.33 | 0.60 | 0.01 | 0.694 | F 89% |
| 113 | 14.64 to 14.87 | 0.56 | 0.04 | 0.642 | F 79% |
| 114 | 14.81 to 14.95 | 0.43 | 0.05 | 0.637 | F 84% |
| 115 | 14.87 to 15.09 | 0.41 | 0.05 | 0.633 | F 85% |
| 116 | 14.93 to 15.18 | 0.47 | 0.04 | 0.629 | F 85% |
| 117 | 15.04 to 15.26 | 0.50 | 0.03 | 0.626 | F 84% |
| 118 | 15.12 to 15.35 | 0.49 | 0.02 | 0.623 | F 83% |
| 119 | 15.33 to 15.68 | 0.38 | 0.05 | 0.612 | F 81% |
| 120 | 15.59 to 15.75 | 0.26 | 0.12 | 0.606 | F 85% |
| 121 | 15.76 to 16.05 | 0.22 | 0.10 | 0.600 | F 82% |
| 122 | 15.82 to 16.17 | 0.23 | 0.10 | 0.595 | F 83% |
| 123 | 15.95 to 16.45 | 0.28 | 0.06 | 0.588 | F 81% |
| 124 | 16.10 to 16.63 | 0.27 | 0.04 | 0.582 | F 81% |
| 125 | 16.25 to 17.33 | 0.27 | 0.05 | 0.561 | F 80% |
| 126 | 16.76 to 17.43 | 0.27 | 0.03 | 0.550 | F 84% |
| 127 | 17.49 to 17.91 | 0.21 | 0.03 | 0.532 | F 78% |
| 128 | 17.80 to 18.26 | 0.23 | 0.03 | 0.520 | F 78% |
| 129 | 18.22 to 18.53 | 0.13 | 0.03 | 0.510 | F 86% |
| 130 | 18.40 to 18.69 | 0.17 | 0.02 | 0.503 | F 86% |
| 131 | 18.79 to 19.09 | 0.15 | 0.01 | 0.492 | F 89% |
| 132 | 19.01 to 19.31 | 0.19 | 0.02 | 0.481 | F 88% |
| 133 | 19.20 to 19.76 | 0.22 | 0.02 | 0.472 | F 82% |
| 134 | 19.40 to 19.82 | 0.23 | 0.01 | 0.467 | F 80% |
| 135 | 20.87 to 21.04 | 0.07 | 0.00 | 0.423 | F 84% |
| 136 | 21.00 to 21.23 | 0.09 | 0.01 | 0.419 | F 85% |
| 137 | 21.17 to 21.26 | 0.02 | 0.01 | 0.414 | F 96% |
| 138 | 21.27 to 21.32 | 0.02 | 0.01 | 0.412 | F 88% |
| 139 | 21.30 to 21.37 | 0.02 | 0.01 | 0.411 | F 89% |
| 140 | 21.36 to 21.52 | 0.05 | 0.01 | 0.407 | F 86% |
| 141 | 21.52 to 21.67 | 0.04 | 0.02 | 0.402 | F 83% |
| 142 | 21.62 to 21.76 | 0.07 | 0.01 | 0.399 | F 82% |
| 143 | 21.83 to 22.18 | 0.06 | 0.02 | 0.389 | F 72% |
| 144 | 22.30 to 22.56 | 0.16 | 0.03 | 0.377 | F 75% |
| 145 | 23.14 to 23.27 | 0.08 | 0.02 | 0.353 | F 79% |
| 146 | 23.54 to 23.75 | 0.19 | 0.07 | 0.342 | F 66% |
| 147 | 24.07 to 24.36 | 0.00 | 0.02 | 0.325 | F 67% |
| 148 | 24.38 to 24.65 | 0.02 | 0.01 | 0.318 | F 63% |
| 149 | 24.60 to 25.14 | 0.03 | 0.03 | 0.309 | F 62% |
| 150 | 24.94 to 25.77 | 0.07 | 0.01 | 0.298 | F 66% |

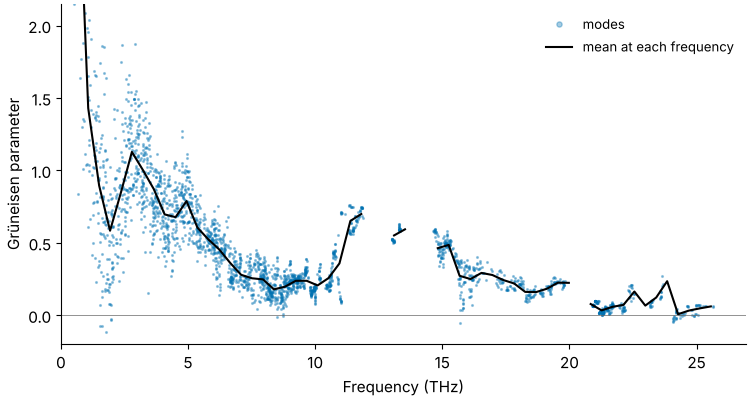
The volume Grüneisen parameters of 2,500 modes of S11 picked at random from the mesh, of which 24 lie outside the plot. A positive one softens as the crystal swells. Modes with a negative one hold 0.8% of the heat capacity at 300 K.

#### Expansion to first order

Warming at a fixed cell builds up a thermal pressure, positive in compression, whose slope with temperature is Σ c·γᵢ/V over the modes, where c is a mode's heat capacity. Letting the cell yield turns that into α = S·Σ c·γ/V. At 300 K, Cv = 2.4048 k per atom and V = 14.486 Å³ per atom, so Cv/V = 2.2920 MPa/K.

| Direction | γ, weighted by heat capacity | Thermal pressure's slope (MPa/K) | α (10⁻⁶/K) |
| --- | --- | --- | --- |
| xx | 0.567 | 1.300 | 14.55 |
| yy | 0.513 | 1.175 | 44.57 |
| zz | 0.587 | 1.346 | 23.30 |
| yz | −0.116 | −0.265 | 9.89 |
| xz | 0.031 | 0.070 | 31.17 |
| xy | 0.053 | 0.120 | 58.60 |

The first three add up to a volume coefficient of 82.4×10⁻⁶/K, and the shears are engineering strains. The tensor's principal values are −7.4, 23.6, 66.2×10⁻⁶/K. Zero-point motion alone swells the static cell by 1.12% in volume. The heat capacity at constant pressure adds T·V·α·C·α, which is 0.0344 k per atom at 300 K.

| T (K) | γ = αBV/Cv | α along a (10⁻⁶/K) | along b | along c | α volume | Volume over the static one (%) | Cp (J/(K mol of atoms)) |
| --- | --- | --- | --- | --- | --- | --- | --- |
| 30 | 1.194 | 1.76 | 21.28 | 6.94 | 22.43 | 1.149 | 2.118 |
| 40 | 1.018 | 2.15 | 27.25 | 10.24 | 30.28 | 1.176 | 3.355 |
| 50 | 0.912 | 2.65 | 31.91 | 13.29 | 37.19 | 1.210 | 4.603 |
| 75 | 0.752 | 4.32 | 39.75 | 19.00 | 50.39 | 1.320 | 7.573 |
| 100 | 0.661 | 6.02 | 44.43 | 22.60 | 59.29 | 1.458 | 10.150 |
| 125 | 0.604 | 7.45 | 47.46 | 24.97 | 65.52 | 1.614 | 12.297 |
| 150 | 0.565 | 8.62 | 49.54 | 26.63 | 70.09 | 1.784 | 14.083 |
| 200 | 0.514 | 10.28 | 52.15 | 28.81 | 76.20 | 2.151 | 16.845 |
| 250 | 0.484 | 11.34 | 53.66 | 30.17 | 79.96 | 2.542 | 18.831 |
| 300 | 0.464 | 12.04 | 54.60 | 31.06 | 82.41 | 2.949 | 20.280 |
| 350 | 0.451 | 12.52 | 55.22 | 31.69 | 84.08 | 3.365 | 21.353 |
| 400 | 0.441 | 12.86 | 55.64 | 32.13 | 85.26 | 3.789 | 22.163 |
| 450 | 0.434 | 13.10 | 55.95 | 32.46 | 86.11 | 4.217 | 22.788 |
| 500 | 0.429 | 13.29 | 56.17 | 32.71 | 86.75 | 4.649 | 23.281 |

Under 30 K the mesh is too coarse for the few modes that count. By 600 K the strain from warming has passed 1.7% in the mean or 3% in one direction, and a theory of first order gives no value.

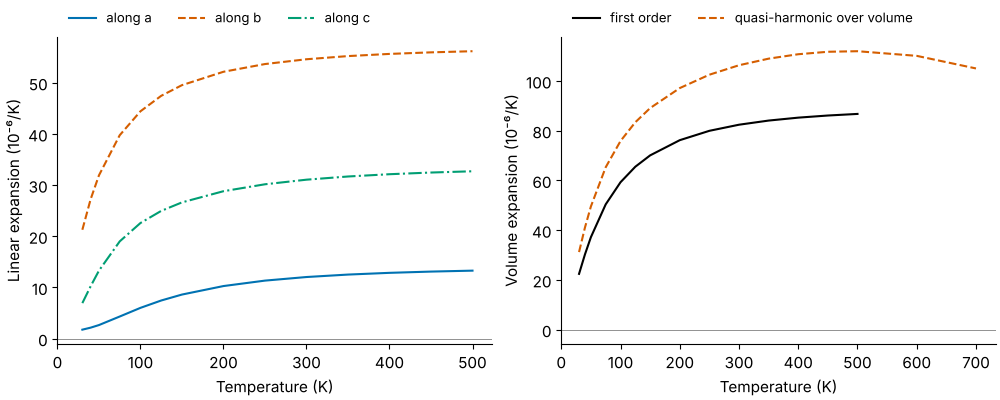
The coefficients of thermal expansion of S11, along the conventional cell's axes to first order (left) and of its volume (right). The first-order curves end before the strain from warming passes 1.7% in the mean or 3% in one direction. The quasi-harmonic curve ends where its least free energy leaves the volumes in the fit, or at 1,000 K.

#### The quasi-harmonic approximation over volume

At each of these volumes the cell's shape and the atoms were relaxed in the static potential, and the phonons were calculated again. Energies are in meV per atom, the static one being measured from the static minimum.

| Change (%) | Volume (Å³/atom) | Static energy | Static pressure (GPa) | Lowest mode (THz) | Mean (THz) | Phonons' free energy at 0 K | 300 K | 600 K | 900 K | In the fit |
| --- | --- | --- | --- | --- | --- | --- | --- | --- | --- | --- |
| −3.5 | 13.979 | 0.85 | 0.581 | 0.23 | 9.535 | 59.15 | 22.35 | −78.11 | −215.98 | yes |
| −2.0 | 14.196 | 0.26 | 0.302 | 0.21 | 9.494 | 58.90 | 21.75 | −79.21 | −217.61 | yes |
| −1.0 | 14.341 | 0.06 | 0.141 | 0.19 | 9.470 | 58.75 | 21.39 | −79.89 | −218.61 | yes |
| 0.0 | 14.486 | 0.00 | 0.000 | 0.20 | 9.448 | 58.61 | 21.03 | −80.55 | −219.59 | yes |
| 1.0 | 14.630 | 0.05 | −0.117 | 0.17 | 9.428 | 58.49 | 20.70 | −81.17 | −220.51 | yes |
| 2.0 | 14.775 | 0.21 | −0.215 | 0.16 | 9.411 | 58.38 | 20.39 | −81.75 | −221.37 | yes |
| 3.5 | 14.993 | 0.57 | −0.319 | 0.12 | 9.388 | 58.24 | 19.93 | −82.64 | −222.68 | yes |
| 5.0 | 15.210 | 0.94 | −0.333 | 0.16 | 9.369 | 58.12 | 19.34 | −83.80 | −224.43 | yes |
| 7.0 | 15.500 | 1.65 | −0.445 | 0.12 | 9.350 | 58.00 | 18.96 | −84.51 | −225.48 | yes |
| 9.5 | 15.862 | 2.75 | −0.510 | 0.10 | 9.336 | 57.92 | 18.63 | −85.15 | −226.42 | yes |

The static energy is fitted by a third-order Birch–Murnaghan curve, which gives the calculated pressures within 0.05 GPa, and the phonons' free energy by a parabola, which misses it at 300 K by at most 0.146 meV per atom. Their sum F is least at the equilibrium volume. There B = V·∂²F/∂V², α = (∂s/∂V)/B with s the entropy, and Cp = Cv + T·V·B·α².

| T (K) | Volume (Å³/atom) | B (GPa) | α volume (10⁻⁶/K) | The same to first order | Cp (J/(K mol of atoms)) |
| --- | --- | --- | --- | --- | --- |
| 0 | 14.6786 | 10.9 | 0.0 | 0.0 | 0.000 |
| 50 | 14.6965 | 10.6 | 49.5 | 37.2 | 4.661 |
| 75 | 14.7181 | 10.4 | 65.3 | 50.4 | 7.630 |
| 100 | 14.7440 | 10.2 | 75.9 | 59.3 | 10.204 |
| 125 | 14.7737 | 10.0 | 83.4 | 65.5 | 12.348 |
| 150 | 14.8057 | 9.8 | 89.1 | 70.1 | 14.131 |
| 200 | 14.8749 | 9.4 | 97.1 | 76.2 | 16.885 |
| 250 | 14.9493 | 8.9 | 102.5 | 80.0 | 18.860 |
| 300 | 15.0279 | 8.5 | 106.3 | 82.4 | 20.294 |
| 350 | 15.1089 | 8.1 | 109.0 | 84.1 | 21.348 |
| 400 | 15.1922 | 7.7 | 110.8 | 85.3 | 22.135 |
| 450 | 15.2769 | 7.4 | 111.7 | 86.1 | 22.731 |
| 500 | 15.3626 | 7.1 | 112.0 | 86.8 | 23.190 |
| 600 | 15.5345 | 6.5 | 110.1 | none | 23.825 |
| 700 | 15.7030 | 6.2 | 105.0 | none | 24.216 |

By 800 K the least free energy has left the volumes in the fit, and no value is given.

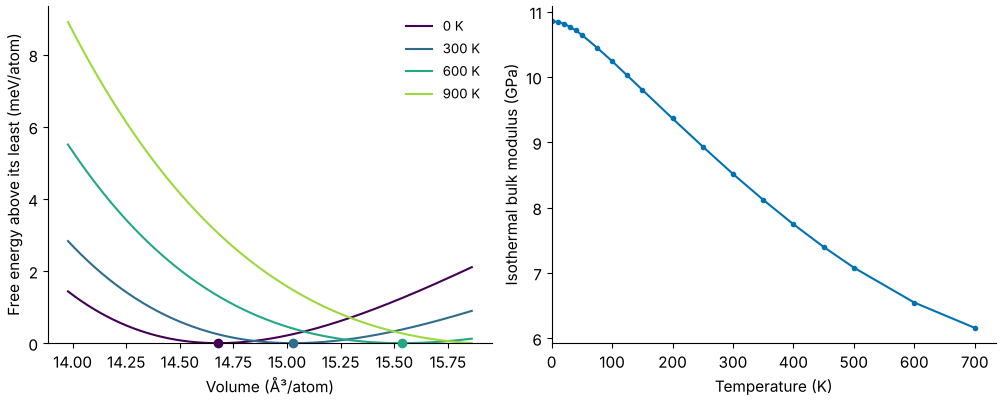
The fitted quasi-harmonic free energy of S11 against volume, each curve measured from its own lowest value, with a dot on each minimum that lies inside the range (left). The bulk modulus is the curvature at the minimum (right).

#### Error bars

The first-order calculation was repeated with a supercell of 1200 atoms, a mesh of 8×4×4 and strains of ±1.0%. Its lowest mode is 0.23 THz. At 300 K the two runs give the following.

| Run | α along a (10⁻⁶/K) | along b | along c | α volume | γ = αBV/Cv | Static B (GPa) | Cp (J/(K mol of atoms)) | Entropy (J/(K mol of atoms)) |
| --- | --- | --- | --- | --- | --- | --- | --- | --- |
| Main | 12.04 | 54.60 | 31.06 | 82.41 | 0.46 | 12.91 | 20.28 | 24.39 |
| Repeated | 11.71 | 55.84 | 30.85 | 82.43 | 0.47 | 12.93 | 20.29 | 24.39 |

| Value | Source | Arithmetic | Change |
| --- | --- | --- | --- |
| Volume expansion, first order (10⁻⁶/K) | supercell, mesh and strain | 82.43 − 82.41 | 0.02 |
| Volume expansion, first order (10⁻⁶/K) | the two theories | 106.33 − 82.41 | 23.92 |
| Volume expansion, quasi-harmonic over volume (10⁻⁶/K) | the two theories | 82.41 − 106.33 | −23.92 |
| Grüneisen parameter, αBV/Cv | supercell, mesh and strain | 0.47 − 0.46 | 0.01 |
| Grüneisen parameter, αBV/Cv | the two theories | 23.92 × 0.0056, which is BV/Cv in 10⁶ K | 0.13 |
| Cp (J/(K mol of atoms)) | supercell, mesh and strain | 20.29 − 20.28 | 0.01 |
| Cp (J/(K mol of atoms)) | the expansion's bar | 2 × 23.92/97.20 × 0.29, which is Cp − Cv; 97.20 is the sum of the principal expansions without their signs | 0.14 |
| Vibrational entropy (J/(K mol of atoms)) | supercell, mesh and strain | 24.39 − 24.39 | 0.00 |
| Static bulk modulus (GPa) | supercell, mesh and strain | 12.93 − 12.91 | 0.02 |

A value's bar is the root of the sum of the squares of its changes, and at least one in the last place that is printed.

### The polymorph's values

| At 300 K | Value | Error bar | The bar covers |
| --- | --- | --- | --- |
| Volume expansion, first order (10⁻⁶/K) | 82.4 | ±23.9 | supercell, mesh and strain; the two theories |
| Volume expansion, quasi-harmonic over volume (10⁻⁶/K) | 106.3 | ±23.9 | the two theories |
| Grüneisen parameter, αBV/Cv | 0.46 | ±0.13 | supercell, mesh and strain; the two theories |
| Cp (J/(K mol of atoms)) | 20.28 | ±0.14 | supercell, mesh and strain; the expansion's bar |
| Vibrational entropy (J/(K mol of atoms)) | 24.39 | ±0.01 | supercell, mesh and strain |
| Static bulk modulus (GPa) | 12.9 | ±0.1 | supercell, mesh and strain |
| Bulk modulus, quasi-harmonic over volume (GPa) | 8.5 | not calculated | nothing |
| Cp (J/(g K)) | 0.638 | ±0.004 | supercell, mesh and strain; the expansion's bar |
| Debye temperature of the hot limit, from the mean square frequency (K) | 711 | not calculated | nothing |

The linear expansion of S11 at 300 K, to first order and in 10⁻⁶/K, is:

| Run | Along a | Along b | Along c | Least principal value | Middle | Greatest |
| --- | --- | --- | --- | --- | --- | --- |
| Main | 12.0 | 54.6 | 31.1 | −7.4 | 23.6 | 66.2 |
| Repeated with other settings | 11.7 | 55.8 | 30.8 | −10.1 | 24.5 | 68.1 |

As a test, six supercells were drawn from the harmonic phonons' own distribution of displacements, with zero-point motion. This is the rms force that the harmonic constants miss in them, as a share of the whole, at the first of 100, 300 and 600 K where it passes 40%. The test's supercell is smaller than the phonons', and has harmonic constants of its own. A large share need not shift an element's mean frequency much.

| T (K) | All atoms of S11 | F | V | Sb | Ce |
| --- | --- | --- | --- | --- | --- |
| 600 | 48% | 51% | 47% | 39% | 42% |

No bar covers anharmonicity beyond the quasi-harmonic level or the functional's error. For these phonons DFT's structure of S11 was relaxed afresh in the learned potential, which changed it by 1.9% in volume and up to 0.50 Å in an atom's place. The phonons are those of the result, which can differ from the search's structure too. The potential has no spins, so magnetic order, its heat capacity and its coupling to the lattice are left out. In S11 48% of the rms force at 600 K isn't harmonic, so its values at that temperature and above are rough. No separate long-range electric term is added to the phonons, so the splitting of longitudinal from transverse optical modes is missing at Γ and rough near it. Values above room temperature assume that the phase survives.

Relaxed in the learned potential, S11 has the same structure as S8, with no atom over 0.01 Å from its counterpart. So these values are that one structure's, and can't tell those polymorphs apart.

The route over volume fits a parabola to the phonons' free energy and entropy. On the same volumes, other polynomials give:

| T (K) | Fit | Volume expansion (10⁻⁶/K) | Bulk modulus (GPa) |
| --- | --- | --- | --- |
| 400 | Parabola, as above | 110.8 | 7.7 |
| 400 | Cubic | 96.7 | 9.3 |
| 400 | Quartic | 103.1 | 9.1 |

So these quasi-harmonic values hang on the fit's order, which no bar covers. The higher orders also follow the noise more, so they don't replace the parabola's.

## Thermal conductivity of the lattice of polymorph S11

The phonons here are calculated in the learned interatomic potential that was used for the structure search.

Phonons carry heat in two ways. Each mode travels as a particle until it is scattered, which gives κ = Σ c·v·v·τ/V from its heat capacity c, group velocity v and lifetime τ. Where branches lie closer together than their widths, heat also passes between them like a wave. That second part, the coherence, comes from the terms of the Green–Kubo formula that join two different branches at one wave vector, each weighted by a Lorentzian of their difference in frequency with the sum of their widths. It is negligible in simple crystals, but its share grows with temperature, and it can dominate in large or soft cells. Both need the modes' widths, and so the cubic part of the energy.

### Polymorph S11

The structure (50 atoms in the primitive cell) is at rest in the potential, and its harmonic constants come from a supercell of 3000 atoms.

#### How anharmonic it is

Six supercells were drawn at each temperature from the harmonic phonons' own distribution of displacements, with zero-point motion and without modes under 0.3 THz. The measure is the rms of the force that the harmonic constants miss, over the rms of the whole force. The test's supercell is smaller than the phonons', and has harmonic constants of its own. Perturbation theory is taken here to be rough where that passes 0.4.

| T (K) | All atoms | F | V | Sb | Ce |
| --- | --- | --- | --- | --- | --- |
| 100 | 0.212 | 0.214 | 0.216 | 0.191 | 0.238 |
| 300 | 0.340 | 0.355 | 0.331 | 0.296 | 0.319 |
| 600 | 0.482 | 0.509 | 0.473 | 0.385 | 0.422 |

#### Third-order force constants

Each atom of the primitive cell was moved by ±0.03 Å along each axis, together with each atom within 5.07 Å of it, in a supercell of 150 atoms. That took 68,472 supercells. From the force F on a third atom, Φ = −[F(+,+) − F(+,−) − F(−,+) + F(−,−)]/(4h²), where h is the step. The constants were kept for the 35,318 ordered sets of three atoms, the first in the primitive cell, that all lie within that range of one another. They should not depend on the order of the three, and averaging over the orders changed them by 0.31%. They should also sum to zero over any one atom, since moving the whole crystal costs nothing. The cut-off breaks that rule slightly, and restoring it changed them by 1.38%.

#### Widths

A mode decays into two others, or merges with one, at a rate given by the golden rule, and its width is that rate over 2π. The sum runs over a mesh of 84 wave vectors, of which 43 are distinct, with tetrahedra for the conservation of energy. Natural isotopes add a width that doesn't depend on temperature. Widths here are full widths in THz, and a lifetime is τ = 1/(2π × width). These are the optical modes at Γ. The rule fails for a mode that is wider than its frequency, and overstates the isotopes' width in a flat branch. No separate long-range electric term is added to the phonons, so the splitting of longitudinal from transverse optical modes is missing at Γ and rough near it.

| Mode | THz | Width at 100 K | 300 K | 600 K | From isotopes | Lifetime at 300 K (ps) |
| --- | --- | --- | --- | --- | --- | --- |
| 4 | 0.78 | 0.0189 | 0.0631 | 0.1279 | 0.0000 | 2.52 |
| 5 | 1.06 | 0.0213 | 0.0726 | 0.1475 | 0.0000 | 2.19 |
| 6 | 1.31 | 0.0231 | 0.0801 | 0.1630 | 0.0000 | 1.99 |
| 7 | 1.34 | 0.0169 | 0.0589 | 0.1202 | 0.0000 | 2.70 |
| 8 | 1.64 | 0.0324 | 0.1121 | 0.2286 | 0.0000 | 1.42 |
| 9 | 1.78 | 0.0247 | 0.0888 | 0.1819 | 0.0000 | 1.79 |
| 10 | 1.84 | 0.0240 | 0.0877 | 0.1802 | 0.0000 | 1.81 |
| 11 | 1.95 | 0.0213 | 0.0759 | 0.1552 | 0.0000 | 2.10 |
| 12 | 1.98 | 0.0267 | 0.0971 | 0.1989 | 0.0000 | 1.64 |
| 13 | 2.04 | 0.0343 | 0.1195 | 0.2436 | 0.0000 | 1.33 |
| 14 | 2.19 | 0.0269 | 0.0953 | 0.1949 | 0.0000 | 1.67 |
| 15 | 2.26 | 0.0314 | 0.1129 | 0.2313 | 0.0000 | 1.41 |
| 16 | 2.35 | 0.0314 | 0.1119 | 0.2293 | 0.0000 | 1.42 |
| 17 | 2.46 | 0.0326 | 0.1148 | 0.2348 | 0.0000 | 1.39 |
| 18 | 2.50 | 0.0320 | 0.1147 | 0.2350 | 0.0000 | 1.39 |
| 19 | 2.65 | 0.0379 | 0.1386 | 0.2854 | 0.0000 | 1.15 |
| 20 | 2.72 | 0.0311 | 0.1138 | 0.2337 | 0.0000 | 1.40 |
| 21 | 2.79 | 0.0413 | 0.1445 | 0.2957 | 0.0000 | 1.10 |
| 22 | 2.89 | 0.0439 | 0.1553 | 0.3180 | 0.0000 | 1.02 |
| 23 | 2.92 | 0.0525 | 0.1836 | 0.3758 | 0.0000 | 0.867 |
| 24 | 2.98 | 0.0431 | 0.1506 | 0.3085 | 0.0000 | 1.06 |
| 25 | 3.04 | 0.0449 | 0.1637 | 0.3374 | 0.0000 | 0.972 |
| 26 | 3.21 | 0.0493 | 0.1724 | 0.3532 | 0.0000 | 0.923 |
| 27 | 3.27 | 0.0425 | 0.1519 | 0.3122 | 0.0000 | 1.05 |
| 28 | 3.28 | 0.0491 | 0.1775 | 0.3646 | 0.0000 | 0.897 |
| 29 | 3.42 | 0.0365 | 0.1405 | 0.2923 | 0.0000 | 1.13 |
| 30 | 3.45 | 0.0436 | 0.1605 | 0.3328 | 0.0000 | 0.991 |
| 31 | 3.63 | 0.0609 | 0.2192 | 0.4538 | 0.0001 | 0.726 |
| 32 | 3.68 | 0.0562 | 0.1963 | 0.4040 | 0.0000 | 0.811 |
| 33 | 3.73 | 0.0558 | 0.1972 | 0.4043 | 0.0000 | 0.807 |
| 34 | 3.82 | 0.0549 | 0.1935 | 0.3988 | 0.0001 | 0.822 |
| 35 | 3.87 | 0.0611 | 0.2186 | 0.4500 | 0.0000 | 0.728 |
| 36 | 3.98 | 0.0611 | 0.2158 | 0.4447 | 0.0000 | 0.737 |
| 37 | 4.07 | 0.0587 | 0.2083 | 0.4279 | 0.0001 | 0.764 |
| 38 | 4.18 | 0.0534 | 0.1889 | 0.3886 | 0.0000 | 0.842 |
| 39 | 4.24 | 0.0647 | 0.2289 | 0.4713 | 0.0000 | 0.695 |
| 40 | 4.33 | 0.0511 | 0.1863 | 0.3848 | 0.0000 | 0.854 |
| 41 | 4.58 | 0.0628 | 0.2235 | 0.4620 | 0.0000 | 0.712 |
| 42 | 4.64 | 0.0816 | 0.2768 | 0.5674 | 0.0000 | 0.575 |
| 43 | 4.71 | 0.0686 | 0.2416 | 0.4969 | 0.0000 | 0.659 |
| 44 | 4.76 | 0.0803 | 0.2668 | 0.5458 | 0.0000 | 0.596 |
| 45 | 4.87 | 0.0832 | 0.2706 | 0.5515 | 0.0001 | 0.588 |
| 46 | 4.94 | 0.0770 | 0.2517 | 0.5132 | 0.0001 | 0.632 |
| 47 | 5.01 | 0.0607 | 0.2046 | 0.4189 | 0.0001 | 0.778 |
| 48 | 5.13 | 0.0760 | 0.2610 | 0.5357 | 0.0000 | 0.610 |
| 49 | 5.14 | 0.0817 | 0.2746 | 0.5613 | 0.0000 | 0.580 |
| 50 | 5.28 | 0.0710 | 0.2435 | 0.4996 | 0.0000 | 0.654 |
| 51 | 5.43 | 0.0875 | 0.2876 | 0.5873 | 0.0000 | 0.553 |
| 52 | 5.48 | 0.0783 | 0.2625 | 0.5377 | 0.0000 | 0.606 |
| 53 | 5.53 | 0.0792 | 0.2633 | 0.5386 | 0.0000 | 0.604 |
| 54 | 5.83 | 0.0831 | 0.2769 | 0.5669 | 0.0000 | 0.575 |
| 55 | 5.95 | 0.0737 | 0.2582 | 0.5337 | 0.0000 | 0.616 |
| 56 | 5.96 | 0.0746 | 0.2582 | 0.5339 | 0.0000 | 0.616 |
| 57 | 6.01 | 0.0657 | 0.2128 | 0.4348 | 0.0000 | 0.748 |
| 58 | 6.12 | 0.0791 | 0.2655 | 0.5462 | 0.0000 | 0.599 |
| 59 | 6.13 | 0.0688 | 0.2183 | 0.4448 | 0.0000 | 0.729 |
| 60 | 6.26 | 0.0835 | 0.2665 | 0.5445 | 0.0000 | 0.597 |
| 61 | 6.30 | 0.0791 | 0.2397 | 0.4851 | 0.0000 | 0.664 |
| 62 | 6.43 | 0.0694 | 0.2206 | 0.4499 | 0.0000 | 0.722 |
| 63 | 6.60 | 0.0616 | 0.2084 | 0.4295 | 0.0000 | 0.764 |
| 64 | 6.70 | 0.0892 | 0.2730 | 0.5534 | 0.0000 | 0.583 |
| 65 | 6.80 | 0.0994 | 0.3114 | 0.6324 | 0.0000 | 0.511 |
| 66 | 6.95 | 0.0848 | 0.2690 | 0.5476 | 0.0000 | 0.592 |
| 67 | 7.02 | 0.1005 | 0.3112 | 0.6339 | 0.0000 | 0.511 |
| 68 | 7.22 | 0.1031 | 0.3270 | 0.6692 | 0.0000 | 0.487 |
| 69 | 7.34 | 0.0932 | 0.3003 | 0.6146 | 0.0000 | 0.530 |
| 70 | 7.39 | 0.1033 | 0.3149 | 0.6396 | 0.0000 | 0.505 |
| 71 | 7.49 | 0.0766 | 0.2599 | 0.5392 | 0.0000 | 0.612 |
| 72 | 7.62 | 0.0808 | 0.2527 | 0.5173 | 0.0001 | 0.630 |
| 73 | 7.83 | 0.0939 | 0.2668 | 0.5358 | 0.0000 | 0.597 |
| 74 | 7.96 | 0.0695 | 0.1978 | 0.3972 | 0.0001 | 0.804 |
| 75 | 7.99 | 0.0846 | 0.2465 | 0.4983 | 0.0000 | 0.646 |
| 76 | 8.04 | 0.0739 | 0.2089 | 0.4202 | 0.0001 | 0.761 |
| 77 | 8.06 | 0.0787 | 0.2253 | 0.4535 | 0.0000 | 0.706 |
| 78 | 8.13 | 0.0772 | 0.2158 | 0.4333 | 0.0002 | 0.737 |
| 79 | 8.20 | 0.0786 | 0.2286 | 0.4617 | 0.0003 | 0.695 |
| 80 | 8.34 | 0.0881 | 0.2424 | 0.4844 | 0.0001 | 0.656 |
| 81 | 8.41 | 0.0718 | 0.1964 | 0.3918 | 0.0003 | 0.809 |
| 82 | 8.49 | 0.0923 | 0.2614 | 0.5261 | 0.0000 | 0.609 |
| 83 | 8.55 | 0.0723 | 0.2147 | 0.4383 | 0.0000 | 0.741 |
| 84 | 8.69 | 0.0863 | 0.2405 | 0.4829 | 0.0001 | 0.662 |
| 85 | 8.79 | 0.0683 | 0.1988 | 0.4034 | 0.0001 | 0.800 |
| 86 | 8.85 | 0.1053 | 0.2901 | 0.5809 | 0.0000 | 0.549 |
| 87 | 8.92 | 0.0951 | 0.2745 | 0.5650 | 0.0000 | 0.580 |
| 88 | 8.97 | 0.0834 | 0.2423 | 0.4905 | 0.0000 | 0.657 |
| 89 | 9.09 | 0.0947 | 0.2759 | 0.5581 | 0.0000 | 0.577 |
| 90 | 9.20 | 0.0987 | 0.2977 | 0.6046 | 0.0000 | 0.535 |
| 91 | 9.25 | 0.0892 | 0.2550 | 0.5155 | 0.0001 | 0.624 |
| 92 | 9.33 | 0.0972 | 0.2804 | 0.5676 | 0.0000 | 0.568 |
| 93 | 9.37 | 0.0852 | 0.2312 | 0.4649 | 0.0000 | 0.688 |
| 94 | 9.42 | 0.0962 | 0.2633 | 0.5293 | 0.0000 | 0.605 |
| 95 | 9.69 | 0.0884 | 0.2513 | 0.5088 | 0.0000 | 0.633 |
| 96 | 9.72 | 0.0964 | 0.2652 | 0.5345 | 0.0000 | 0.600 |
| 97 | 9.85 | 0.1046 | 0.2812 | 0.5652 | 0.0001 | 0.566 |
| 98 | 9.96 | 0.0972 | 0.2603 | 0.5218 | 0.0003 | 0.611 |
| 99 | 10.12 | 0.0983 | 0.2667 | 0.5359 | 0.0000 | 0.597 |
| 100 | 10.21 | 0.1167 | 0.3061 | 0.6097 | 0.0000 | 0.520 |
| 101 | 10.48 | 0.1298 | 0.3814 | 0.7790 | 0.0000 | 0.417 |
| 102 | 10.55 | 0.1287 | 0.3438 | 0.6887 | 0.0000 | 0.463 |
| 103 | 10.61 | 0.1247 | 0.3076 | 0.6058 | 0.0000 | 0.517 |
| 104 | 10.76 | 0.1765 | 0.4548 | 0.9056 | 0.0001 | 0.350 |
| 105 | 10.81 | 0.1856 | 0.4868 | 0.9714 | 0.0000 | 0.327 |
| 106 | 10.91 | 0.1489 | 0.3842 | 0.7652 | 0.0000 | 0.414 |
| 107 | 10.99 | 0.1676 | 0.4914 | 0.9972 | 0.0000 | 0.324 |
| 108 | 11.32 | 0.1536 | 0.4132 | 0.8307 | 0.0001 | 0.385 |
| 109 | 11.45 | 0.1722 | 0.4899 | 0.9910 | 0.0000 | 0.325 |
| 110 | 11.86 | 0.1917 | 0.5466 | 1.1103 | 0.0000 | 0.291 |
| 111 | 12.99 | 0.3242 | 0.8434 | 1.7108 | 0.0000 | 0.189 |
| 112 | 13.29 | 0.2473 | 0.6059 | 1.1957 | 0.0000 | 0.263 |
| 113 | 14.62 | 0.1832 | 0.4702 | 0.9460 | 0.0000 | 0.338 |
| 114 | 14.83 | 0.2708 | 0.6196 | 1.2068 | 0.0000 | 0.257 |
| 115 | 14.88 | 0.2669 | 0.5849 | 1.1335 | 0.0000 | 0.272 |
| 116 | 14.99 | 0.2185 | 0.4821 | 0.9326 | 0.0000 | 0.330 |
| 117 | 15.06 | 0.2522 | 0.5515 | 1.0696 | 0.0000 | 0.289 |
| 118 | 15.11 | 0.1887 | 0.4252 | 0.8265 | 0.0000 | 0.374 |
| 119 | 15.35 | 0.1932 | 0.4464 | 0.8750 | 0.0000 | 0.357 |
| 120 | 15.73 | 0.0671 | 0.1805 | 0.3630 | 0.0001 | 0.881 |
| 121 | 15.77 | 0.1679 | 0.3719 | 0.7223 | 0.0000 | 0.428 |
| 122 | 15.80 | 0.1798 | 0.4137 | 0.8081 | 0.0001 | 0.385 |
| 123 | 16.03 | 0.1907 | 0.4206 | 0.8161 | 0.0000 | 0.378 |
| 124 | 16.09 | 0.0731 | 0.2149 | 0.4381 | 0.0000 | 0.740 |
| 125 | 16.25 | 0.1610 | 0.3665 | 0.7145 | 0.0000 | 0.434 |
| 126 | 17.13 | 0.2167 | 0.4590 | 0.8800 | 0.0000 | 0.347 |
| 127 | 17.50 | 0.1540 | 0.3409 | 0.6588 | 0.0000 | 0.467 |
| 128 | 17.94 | 0.1733 | 0.3630 | 0.6916 | 0.0000 | 0.438 |
| 129 | 18.20 | 0.1657 | 0.3365 | 0.6345 | 0.0000 | 0.473 |
| 130 | 18.46 | 0.1998 | 0.3985 | 0.7463 | 0.0002 | 0.399 |
| 131 | 18.91 | 0.2908 | 0.5537 | 1.0270 | 0.0000 | 0.287 |
| 132 | 19.24 | 0.2844 | 0.5256 | 0.9697 | 0.0000 | 0.303 |
| 133 | 19.73 | 0.1754 | 0.3350 | 0.6226 | 0.0000 | 0.475 |
| 134 | 19.81 | 0.1631 | 0.3185 | 0.5956 | 0.0000 | 0.500 |
| 135 | 20.87 | 0.1058 | 0.1946 | 0.3581 | 0.0000 | 0.818 |
| 136 | 21.10 | 0.0644 | 0.1177 | 0.2157 | 0.0016 | 1.33 |
| 137 | 21.24 | 0.0687 | 0.1223 | 0.2230 | 0.0038 | 1.26 |
| 138 | 21.28 | 0.0378 | 0.0693 | 0.1271 | 0.0013 | 2.25 |
| 139 | 21.32 | 0.1048 | 0.1838 | 0.3335 | 0.0015 | 0.859 |
| 140 | 21.36 | 0.1330 | 0.2355 | 0.4287 | 0.0001 | 0.676 |
| 141 | 21.54 | 0.0373 | 0.0702 | 0.1297 | 0.0002 | 2.26 |
| 142 | 21.68 | 0.1812 | 0.3225 | 0.5884 | 0.0023 | 0.490 |
| 143 | 21.84 | 0.1786 | 0.3341 | 0.6173 | 0.0000 | 0.476 |
| 144 | 22.56 | 0.1414 | 0.2673 | 0.4930 | 0.0000 | 0.595 |
| 145 | 23.14 | 0.1123 | 0.2286 | 0.4262 | 0.0000 | 0.696 |
| 146 | 23.59 | 0.0971 | 0.1903 | 0.3518 | 0.0005 | 0.834 |
| 147 | 24.09 | 0.0678 | 0.1183 | 0.2125 | 0.0001 | 1.34 |
| 148 | 24.64 | 0.0702 | 0.1181 | 0.2096 | 0.0001 | 1.35 |
| 149 | 24.95 | 0.0675 | 0.1114 | 0.1965 | 0.0001 | 1.43 |
| 150 | 25.29 | 0.0620 | 0.1009 | 0.1771 | 0.0001 | 1.58 |

Over the whole mesh at 300 K, with the branches numbered by frequency and the means weighted by heat capacity:

| Branch | Mean THz | Heat capacity (kJ/(m³ K)) | Mean speed (km/s) | Mean width (THz) | Particle conductivity (mW/(m K)) |
| --- | --- | --- | --- | --- | --- |
| 1 | 0.83 | 18.8 | 1.198 | 0.0377 | 68.1 |
| 2 | 1.00 | 18.8 | 1.157 | 0.0501 | 54.7 |
| 3 | 1.12 | 18.8 | 1.057 | 0.0478 | 40.0 |
| 4 | 1.24 | 19.0 | 0.913 | 0.0525 | 25.5 |
| 5 | 1.38 | 19.0 | 0.692 | 0.0649 | 11.4 |
| 6 | 1.47 | 19.0 | 0.564 | 0.0713 | 6.1 |
| 7 | 1.58 | 19.0 | 0.498 | 0.0717 | 4.5 |
| 8 | 1.69 | 18.9 | 0.507 | 0.0785 | 5.0 |
| 9 | 1.78 | 18.9 | 0.414 | 0.0848 | 2.7 |
| 10 | 1.90 | 18.9 | 0.370 | 0.0881 | 2.0 |
| 11 | 1.99 | 18.9 | 0.418 | 0.0932 | 2.4 |
| 12 | 2.08 | 18.9 | 0.434 | 0.1002 | 2.3 |
| 13 | 2.17 | 18.9 | 0.401 | 0.1017 | 2.0 |
| 14 | 2.26 | 18.9 | 0.429 | 0.1039 | 2.2 |
| 15 | 2.34 | 18.8 | 0.345 | 0.1185 | 1.3 |
| 16 | 2.45 | 18.8 | 0.370 | 0.1227 | 1.5 |
| 17 | 2.52 | 18.8 | 0.355 | 0.1240 | 1.4 |
| 18 | 2.60 | 18.8 | 0.346 | 0.1314 | 1.1 |
| 19 | 2.67 | 18.8 | 0.353 | 0.1340 | 1.1 |
| 20 | 2.75 | 18.8 | 0.496 | 0.1362 | 2.2 |
| 21 | 2.85 | 18.7 | 0.377 | 0.1445 | 1.3 |
| 22 | 2.94 | 18.7 | 0.298 | 0.1474 | 0.8 |
| 23 | 3.01 | 18.7 | 0.376 | 0.1574 | 1.1 |
| 24 | 3.09 | 18.7 | 0.361 | 0.1632 | 1.1 |
| 25 | 3.17 | 18.7 | 0.270 | 0.1617 | 0.6 |
| 26 | 3.25 | 18.6 | 0.290 | 0.1519 | 0.7 |
| 27 | 3.32 | 18.6 | 0.317 | 0.1604 | 0.7 |
| 28 | 3.39 | 18.6 | 0.300 | 0.1716 | 0.7 |
| 29 | 3.48 | 18.6 | 0.291 | 0.1779 | 0.6 |
| 30 | 3.56 | 18.6 | 0.273 | 0.1783 | 0.5 |
| 31 | 3.64 | 18.5 | 0.242 | 0.1801 | 0.4 |
| 32 | 3.72 | 18.5 | 0.254 | 0.1919 | 0.4 |
| 33 | 3.79 | 18.5 | 0.243 | 0.1906 | 0.4 |
| 34 | 3.88 | 18.5 | 0.317 | 0.1996 | 0.6 |
| 35 | 3.98 | 18.4 | 0.274 | 0.2066 | 0.4 |
| 36 | 4.05 | 18.4 | 0.323 | 0.2099 | 0.6 |
| 37 | 4.14 | 18.4 | 0.311 | 0.2100 | 0.5 |
| 38 | 4.23 | 18.4 | 0.269 | 0.2114 | 0.4 |
| 39 | 4.34 | 18.3 | 0.242 | 0.2063 | 0.3 |
| 40 | 4.42 | 18.3 | 0.264 | 0.2112 | 0.4 |
| 41 | 4.53 | 18.2 | 0.242 | 0.2300 | 0.3 |
| 42 | 4.63 | 18.2 | 0.266 | 0.2347 | 0.3 |
| 43 | 4.71 | 18.2 | 0.247 | 0.2300 | 0.3 |
| 44 | 4.80 | 18.2 | 0.222 | 0.2309 | 0.2 |
| 45 | 4.88 | 18.1 | 0.282 | 0.2375 | 0.4 |
| 46 | 4.96 | 18.1 | 0.221 | 0.2210 | 0.3 |
| 47 | 5.03 | 18.1 | 0.244 | 0.2352 | 0.3 |
| 48 | 5.12 | 18.0 | 0.213 | 0.2548 | 0.2 |
| 49 | 5.22 | 18.0 | 0.235 | 0.2690 | 0.2 |
| 50 | 5.32 | 18.0 | 0.157 | 0.2452 | 0.1 |
| 51 | 5.38 | 17.9 | 0.206 | 0.2430 | 0.2 |
| 52 | 5.46 | 17.9 | 0.129 | 0.2510 | 0.1 |
| 53 | 5.63 | 17.8 | 0.328 | 0.2570 | 0.5 |
| 54 | 5.78 | 17.8 | 0.266 | 0.2761 | 0.3 |
| 55 | 5.90 | 17.7 | 0.210 | 0.2532 | 0.2 |
| 56 | 5.99 | 17.7 | 0.199 | 0.2412 | 0.2 |
| 57 | 6.05 | 17.6 | 0.181 | 0.2423 | 0.1 |
| 58 | 6.11 | 17.6 | 0.169 | 0.2371 | 0.1 |
| 59 | 6.18 | 17.6 | 0.157 | 0.2397 | 0.1 |
| 60 | 6.26 | 17.5 | 0.185 | 0.2391 | 0.2 |
| 61 | 6.37 | 17.5 | 0.177 | 0.2282 | 0.2 |
| 62 | 6.48 | 17.4 | 0.203 | 0.2448 | 0.2 |
| 63 | 6.60 | 17.4 | 0.179 | 0.2585 | 0.1 |
| 64 | 6.70 | 17.3 | 0.191 | 0.2768 | 0.1 |
| 65 | 6.79 | 17.3 | 0.162 | 0.2664 | 0.1 |
| 66 | 6.88 | 17.2 | 0.197 | 0.2554 | 0.2 |
| 67 | 7.03 | 17.2 | 0.170 | 0.3010 | 0.1 |
| 68 | 7.12 | 17.1 | 0.312 | 0.2751 | 0.4 |
| 69 | 7.27 | 17.1 | 0.213 | 0.3018 | 0.2 |
| 70 | 7.36 | 17.0 | 0.242 | 0.2997 | 0.2 |
| 71 | 7.49 | 16.9 | 0.303 | 0.2477 | 0.4 |
| 72 | 7.62 | 16.9 | 0.559 | 0.2433 | 1.5 |
| 73 | 7.73 | 16.8 | 0.347 | 0.2677 | 0.5 |
| 74 | 7.81 | 16.8 | 0.374 | 0.2360 | 0.7 |
| 75 | 7.89 | 16.7 | 0.263 | 0.2137 | 0.4 |
| 76 | 7.96 | 16.7 | 0.230 | 0.2208 | 0.3 |
| 77 | 8.03 | 16.6 | 0.291 | 0.2287 | 0.4 |
| 78 | 8.11 | 16.6 | 0.259 | 0.2267 | 0.3 |
| 79 | 8.19 | 16.6 | 0.235 | 0.2342 | 0.3 |
| 80 | 8.28 | 16.5 | 0.339 | 0.2290 | 0.6 |
| 81 | 8.35 | 16.5 | 0.242 | 0.2087 | 0.3 |
| 82 | 8.47 | 16.4 | 0.199 | 0.2423 | 0.2 |
| 83 | 8.56 | 16.3 | 0.416 | 0.2334 | 0.8 |
| 84 | 8.65 | 16.3 | 0.213 | 0.2449 | 0.2 |
| 85 | 8.72 | 16.2 | 0.214 | 0.2432 | 0.2 |
| 86 | 8.79 | 16.2 | 0.202 | 0.2481 | 0.2 |
| 87 | 8.85 | 16.2 | 0.299 | 0.2540 | 0.4 |
| 88 | 8.93 | 16.1 | 0.276 | 0.2737 | 0.3 |
| 89 | 9.02 | 16.1 | 0.264 | 0.2806 | 0.3 |
| 90 | 9.11 | 16.0 | 0.200 | 0.2615 | 0.2 |
| 91 | 9.19 | 16.0 | 0.330 | 0.2782 | 0.4 |
| 92 | 9.27 | 15.9 | 0.283 | 0.2911 | 0.3 |
| 93 | 9.35 | 15.9 | 0.231 | 0.2727 | 0.2 |
| 94 | 9.42 | 15.8 | 0.256 | 0.2635 | 0.2 |
| 95 | 9.57 | 15.7 | 0.206 | 0.2839 | 0.2 |
| 96 | 9.63 | 15.7 | 0.256 | 0.2847 | 0.4 |
| 97 | 9.83 | 15.6 | 0.111 | 0.2548 | 0.0 |
| 98 | 9.96 | 15.5 | 0.107 | 0.2895 | 0.0 |
| 99 | 10.02 | 15.5 | 0.085 | 0.2444 | 0.0 |
| 100 | 10.17 | 15.4 | 0.107 | 0.3141 | 0.0 |
| 101 | 10.43 | 15.2 | 0.138 | 0.3210 | 0.1 |
| 102 | 10.56 | 15.1 | 0.093 | 0.3233 | 0.0 |
| 103 | 10.64 | 15.1 | 0.127 | 0.3142 | 0.1 |
| 104 | 10.74 | 15.0 | 0.152 | 0.3839 | 0.1 |
| 105 | 10.94 | 14.9 | 0.204 | 0.4406 | 0.1 |
| 106 | 11.24 | 14.7 | 0.668 | 0.4889 | 1.0 |
| 107 | 11.37 | 14.6 | 0.611 | 0.4970 | 1.0 |
| 108 | 11.50 | 14.5 | 0.355 | 0.4792 | 0.3 |
| 109 | 11.60 | 14.4 | 0.336 | 0.4935 | 0.2 |
| 110 | 11.82 | 14.3 | 0.170 | 0.5618 | 0.0 |
| 111 | 13.06 | 13.4 | 0.103 | 0.8405 | 0.0 |
| 112 | 13.31 | 13.2 | 0.038 | 0.6066 | 0.0 |
| 113 | 14.73 | 12.2 | 0.374 | 0.4401 | 0.3 |
| 114 | 14.87 | 12.1 | 0.260 | 0.5206 | 0.1 |
| 115 | 14.97 | 12.1 | 0.309 | 0.5335 | 0.2 |
| 116 | 15.07 | 12.0 | 0.265 | 0.5181 | 0.1 |
| 117 | 15.17 | 11.9 | 0.322 | 0.4796 | 0.2 |
| 118 | 15.25 | 11.9 | 0.296 | 0.4754 | 0.2 |
| 119 | 15.54 | 11.7 | 0.680 | 0.4111 | 0.9 |
| 120 | 15.70 | 11.6 | 0.272 | 0.3468 | 0.2 |
| 121 | 15.87 | 11.4 | 0.404 | 0.3309 | 0.4 |
| 122 | 16.02 | 11.3 | 0.476 | 0.3065 | 0.7 |
| 123 | 16.19 | 11.2 | 0.630 | 0.3259 | 1.0 |
| 124 | 16.37 | 11.1 | 0.640 | 0.3045 | 0.9 |
| 125 | 16.92 | 10.7 | 1.346 | 0.4050 | 4.2 |
| 126 | 17.25 | 10.5 | 0.689 | 0.3971 | 1.1 |
| 127 | 17.75 | 10.1 | 0.589 | 0.3441 | 0.7 |
| 128 | 18.06 | 9.9 | 0.656 | 0.3608 | 0.8 |
| 129 | 18.36 | 9.7 | 0.455 | 0.3671 | 0.4 |
| 130 | 18.55 | 9.6 | 0.504 | 0.3946 | 0.4 |
| 131 | 18.89 | 9.4 | 0.364 | 0.5065 | 0.2 |
| 132 | 19.18 | 9.2 | 0.412 | 0.5310 | 0.2 |
| 133 | 19.46 | 9.0 | 0.627 | 0.4131 | 0.7 |
| 134 | 19.60 | 8.9 | 0.473 | 0.3625 | 0.4 |
| 135 | 20.93 | 8.1 | 0.207 | 0.1439 | 0.2 |
| 136 | 21.06 | 8.0 | 0.253 | 0.1047 | 0.4 |
| 137 | 21.20 | 7.9 | 0.094 | 0.2845 | 0.0 |
| 138 | 21.29 | 7.8 | 0.075 | 0.1637 | 0.0 |
| 139 | 21.32 | 7.8 | 0.120 | 0.2000 | 0.1 |
| 140 | 21.45 | 7.8 | 0.178 | 0.1311 | 0.2 |
| 141 | 21.60 | 7.7 | 0.199 | 0.1192 | 0.2 |
| 142 | 21.69 | 7.6 | 0.212 | 0.1003 | 0.2 |
| 143 | 22.02 | 7.4 | 0.481 | 0.4654 | 0.3 |
| 144 | 22.41 | 7.2 | 0.380 | 0.2587 | 0.3 |
| 145 | 23.22 | 6.7 | 0.175 | 0.2267 | 0.1 |
| 146 | 23.62 | 6.5 | 0.257 | 0.1742 | 0.2 |
| 147 | 24.21 | 6.2 | 0.380 | 0.1341 | 0.4 |
| 148 | 24.49 | 6.1 | 0.407 | 0.1189 | 0.5 |
| 149 | 24.82 | 5.9 | 0.564 | 0.1403 | 0.8 |
| 150 | 25.24 | 5.7 | 0.870 | 0.1177 | 2.5 |

The heat capacity comes to 2.29 MJ/(m³ K), and the last column to 0.290 W/(m K). The mean mode moves at 0.33 km/s and has a width of 0.24 THz, against a mean spacing between branches of 25.77/150 = 0.17 THz. Weighted by the particle conductivity, the median speed is 1.36 km/s, the median lifetime 3.9 ps and the median mean free path 5.5 nm.

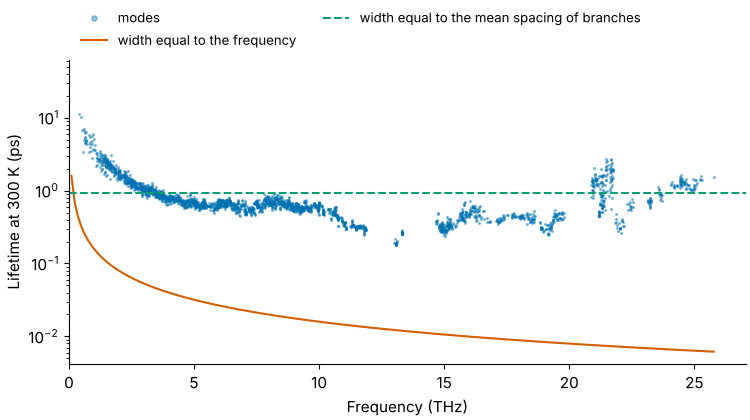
The lifetimes at 300 K of 2,500 modes of S11, picked at random from the mesh's distinct wave vectors. Modes below the dashed line overlap their neighbours, as do some above it where branches crowd. Below the solid line a mode would hardly oscillate, and none of those drawn lies there.

#### The conductivity

Conductivities are in W/(m K). x, y and z are the Cartesian axes in which the conventional cell's unit vectors are a = (0.999, −0.033, −0.019), b = (0.189, 0.982, 0.014), c = (0.152, 0.153, 0.976).

| T (K) | xx | yy | zz | yz | xz | xy | Mean as particles | Mean between branches | Mean in total | Width ÷ frequency, capped at 100%, mean by heat capacity |
| --- | --- | --- | --- | --- | --- | --- | --- | --- | --- | --- |
| 50 | 3.843 | 0.862 | 1.501 | −0.517 | −0.145 | −0.100 | 2.032 | 0.036 | 2.068 | 0.6% |
| 100 | 1.725 | 0.480 | 0.761 | −0.260 | −0.064 | −0.039 | 0.861 | 0.128 | 0.989 | 1.3% |
| 150 | 1.249 | 0.422 | 0.625 | −0.209 | −0.044 | −0.026 | 0.559 | 0.207 | 0.766 | 2.0% |
| 200 | 1.062 | 0.418 | 0.589 | −0.191 | −0.035 | −0.021 | 0.422 | 0.268 | 0.690 | 2.6% |
| 300 | 0.908 | 0.442 | 0.584 | −0.174 | −0.025 | −0.018 | 0.290 | 0.354 | 0.645 | 3.8% |
| 400 | 0.843 | 0.469 | 0.595 | −0.164 | −0.021 | −0.016 | 0.223 | 0.412 | 0.635 | 5.0% |
| 500 | 0.807 | 0.492 | 0.609 | −0.156 | −0.018 | −0.016 | 0.182 | 0.454 | 0.636 | 6.2% |
| 600 | 0.785 | 0.513 | 0.623 | −0.149 | −0.016 | −0.015 | 0.153 | 0.487 | 0.640 | 7.3% |
| 750 | 0.767 | 0.541 | 0.642 | −0.139 | −0.013 | −0.015 | 0.124 | 0.526 | 0.650 | 9.1% |
| 900 | 0.759 | 0.565 | 0.659 | −0.130 | −0.011 | −0.015 | 0.104 | 0.557 | 0.661 | 10.9% |

At 300 K the principal values are 0.323, 0.700 and 0.910, and the terms between branches give 55% of the mean. From 300 to 600 K the mean goes as T to the power −0.01, where particles with a classical heat capacity would give −1. The value at 50 K hangs on few modes, and is the least sure.

With the heat capacity C, the mean conductivity gives the diffusivity κ/C, which sets how fast a change of temperature spreads, and the effusivity √(κC), which sets how much heat a surface takes up.

| T (K) | κ (W/(m K)) | C (MJ/(m³ K)) | Diffusivity (mm²/s) | Effusivity (W √s/(m² K)) |
| --- | --- | --- | --- | --- |
| 100 | 0.989 | 1.16 | 0.855 | 1070 |
| 300 | 0.645 | 2.29 | 0.281 | 1220 |
| 600 | 0.640 | 2.68 | 0.239 | 1310 |

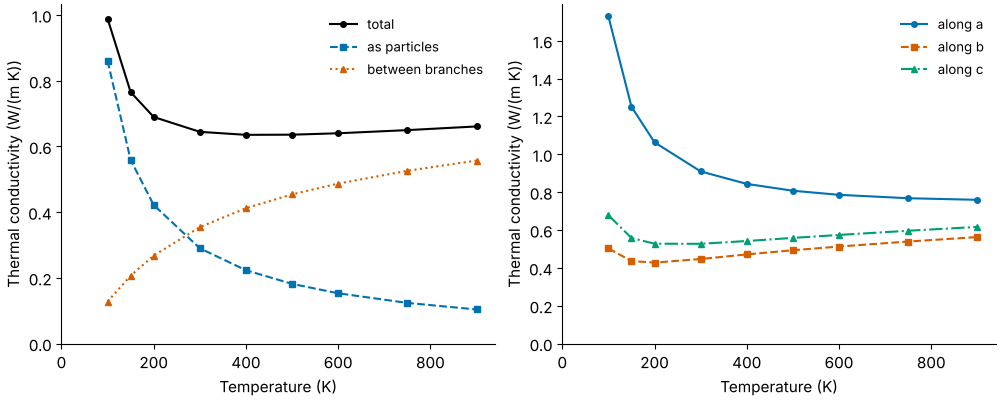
The lattice's thermal conductivity of S11, from the first run (on a mesh, with Lorentzian lines), as the mean over directions with its two parts (left), and in total along the conventional cell's axes (right).

#### Which phonons carry it

| Frequency (THz) | Particle conductivity at 300 K (mW/(m K)) |
| --- | --- |
| 0.00 to 1.29 | 189.3 |
| 1.29 to 2.58 | 44.1 |
| 2.58 to 3.87 | 13.7 |
| 3.87 to 5.16 | 5.4 |
| 5.16 to 6.44 | 2.6 |
| 6.44 to 7.73 | 3.7 |
| 7.73 to 9.02 | 5.8 |
| 9.02 to 10.31 | 2.2 |
| 10.31 to 11.60 | 2.6 |
| 11.60 to 12.89 | 0.3 |
| 12.89 to 14.18 | 0.0 |
| 14.18 to 15.47 | 1.3 |
| 15.47 to 16.76 | 6.5 |
| 16.76 to 18.04 | 3.9 |
| 18.04 to 19.33 | 1.6 |
| 19.33 to 20.62 | 1.0 |
| 20.62 to 21.91 | 1.3 |
| 21.91 to 23.20 | 0.5 |
| 23.20 to 24.49 | 0.8 |
| 24.49 to 25.78 | 3.7 |

| Mean free path up to (nm) | Share of the particle conductivity |
| --- | --- |
| 0.12 | 0.9% |
| 0.24 | 4.9% |
| 0.48 | 13.2% |
| 0.96 | 21.6% |
| 1.9 | 30.5% |
| 3.9 | 40.7% |
| 7.7 | 60.5% |
| 15 | 85.3% |

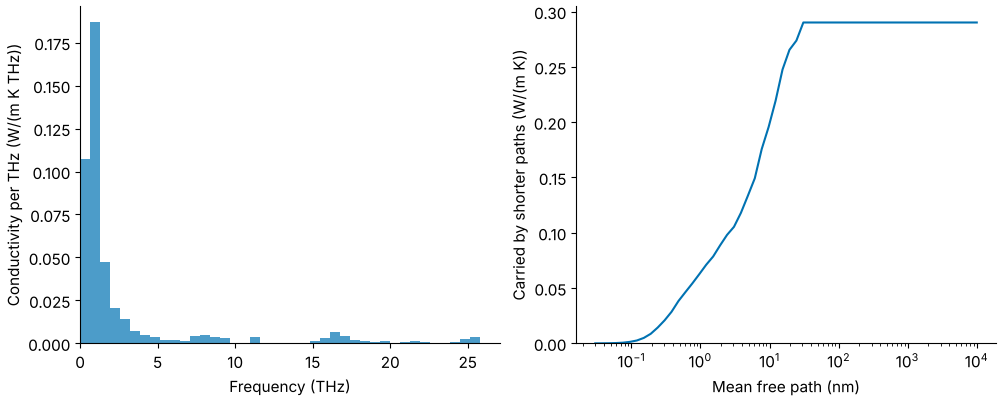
Which phonons of S11 carry the particle part of the conductivity at 300 K, by frequency (left) and accumulated over mean free path (right). Half of it comes from under 1.0 THz, and half from paths shorter than 5.5 nm.

Walls a distance L apart add a rate of about v/L to each mode. This is the mean conductivity with them, taking the terms between branches as unchanged, beside that of an isotopically pure crystal.

| T (K) | Large crystal | L = 10 nm | L = 30 nm | L = 100 nm | L = 1,000 nm | No isotopes |
| --- | --- | --- | --- | --- | --- | --- |
| 100 | 0.989 | 0.456 | 0.636 | 0.816 | 0.965 | 0.989 |
| 300 | 0.645 | 0.545 | 0.593 | 0.625 | 0.642 | 0.645 |
| 600 | 0.640 | 0.607 | 0.626 | 0.635 | 0.640 | 0.640 |

#### Convergence

At 300 K, as means over directions in W/(m K):

| Run | Wave vectors | Range of the constants (Å) | As particles | Between branches | Total |
| --- | --- | --- | --- | --- | --- |
| Main | 84 | 5.07 | 0.290 | 0.354 | 0.645 |
| Coarser mesh | 36 | 5.07 | 0.258 | 0.355 | 0.613 |
| Coarser mesh and shorter range | 36 | 4.16 | 0.280 | 0.354 | 0.634 |

The runs' differences give an error bar on the mean at 300 K. Where the finer mesh gives more, what a mesh misses is taken to go as its spacing.

| Source | Arithmetic | Change (W/(m K)) |
| --- | --- | --- |
| Mesh, carried on to an endless one | (0.645 − 0.613)/(∛(84/36) − 1) | 0.098 |
| Range of the constants | 0.634 − 0.613 | 0.021 |

The root of the sum of their squares is 0.100 W/(m K).

A finite mesh misses the longest sound waves, and relaxation times treat collisions that keep the crystal momentum as if they resisted the flow. Both tend to make the value too low, and leaving out four-phonon scattering and defects makes it too high.

### The polymorph's values

At 300 K the mean is 0.64 ± 0.10 W/(m K). That bar is the mean's alone, and covers the mesh and the range of the third-order constants, but those constants weren't tested against DFT for S11. It doesn't cover the harmonic supercell's size, four-phonon scattering, the shift of frequencies with temperature or defects, which may matter more.

At 300 K S11 conducts 0.910, 0.447 and 0.527 W/(m K) along its conventional axes a, b and c. Half of its particle part comes from mean free paths under 5.5 nm, and grains of 30 nm would bring the mean down to 0.593 W/(m K).

The formula for the coherence counts beating within one layer, chain or molecular unit as flow, even where no force joins that unit to the next. So it can overstate the conductivity across weak bonds, and with it the mean, which the bar doesn't cover. For these phonons DFT's structure of S11 was relaxed afresh in the learned potential, which changed it by 1.9% in volume and up to 0.50 Å in an atom's place. The phonons are those of the result, which can differ from the search's structure too. The potential has no spins, so magnetic order, its heat capacity and its coupling to the lattice are left out. In S11 48% of the rms force at 600 K isn't harmonic, so its values at that temperature and above are rough. No separate long-range electric term is added to the phonons, so the splitting of longitudinal from transverse optical modes is missing at Γ and rough near it. The values are for a perfect crystal, and assume that the phase survives at each temperature.

Relaxed in the learned potential, S11 has the same structure as S8, with no atom over 0.01 Å from its counterpart. So these values are that one structure's, and can't tell those polymorphs apart.

The Lorentzian lines in the terms between branches overstate the pairs of modes far apart in frequency. A rough test that took the modes as damped oscillators puts that at up to 5% of the mean at 300 K. But it grows on heating, so the rise with temperature may be false.

The mesh misses the longest sound waves, which its part of the bar doesn't cover. In other structures that left the conductivity too low as a rule, most of all when cold.

## Inelastic neutron scattering of polymorph S11

The phonons here are calculated in the learned interatomic potential that was used for the structure search.

A neutron that creates a phonon loses that phonon's energy, so the scattering at each momentum transfer Q maps the spectrum. For one mode of angular frequency ω and eigenvector e, the strength is |Σ b·exp(−Q·U·Q/2)·(Q·e)/√m|²·(n + 1)·ħ/(2ω). Σ runs over the primitive cell's N atoms, b is the natural element's coherent scattering length in pymatgen's table, U the atom's mean square displacement, m its mass and n the mode's occupation. The dynamical matrix is taken at Q with the atoms' positions in its phases, so e already holds the phase factor through which the atoms interfere. S(Q, E) is the sum of the strengths in an energy bin, averaged over the directions of Q, and divided by N and by the bin's width. Modes under 0.1 THz are left out.

### Polymorph S11

The phonons are the learned potential's, from a supercell of 3000 atoms. In each of 40 shells of Q, 0.25 1/Å thick, 100 vectors were drawn at random. The table gives S(Q, E) in thousandths of fm² per meV and atom, averaged over ranges of Q in 1/Å. Empty rows are skipped. Below the optical modes the scattering comes from few of the vectors, and is the least sure. Warming fills the low modes, but its thermal factor also weakens every one-phonon line, so the warm spectrum can lie under the cold one at high energies.

| Energy (meV) | 20 K, Q 0 to 2 | 20 K, Q 2 to 4 | 20 K, Q 4 to 6 | 20 K, Q 6 to 8 | 20 K, Q 8 to 10 | 300 K, Q 2 to 10 |
| --- | --- | --- | --- | --- | --- | --- |
| 0.0 to 2.6 | 1.2 | 27.7 | 50.7 | 85.2 | 129.9 | 296.8 |
| 2.6 to 5.3 | 2.2 | 33.6 | 94.7 | 161.0 | 192.4 | 292.3 |
| 5.3 to 7.9 | 3.3 | 57.2 | 134.6 | 222.2 | 297.9 | 276.6 |
| 7.9 to 10.6 | 2.6 | 49.4 | 119.8 | 192.7 | 256.8 | 188.8 |
| 10.6 to 13.2 | 2.4 | 44.7 | 106.4 | 168.7 | 237.1 | 144.4 |
| 13.2 to 15.8 | 2.4 | 37.6 | 92.1 | 148.5 | 201.2 | 108.9 |
| 15.8 to 18.5 | 1.9 | 26.7 | 64.1 | 105.8 | 141.5 | 68.0 |
| 18.5 to 21.1 | 2.2 | 24.4 | 60.1 | 99.7 | 139.4 | 58.7 |
| 21.1 to 23.8 | 1.9 | 18.9 | 44.9 | 77.0 | 103.6 | 41.5 |
| 23.8 to 26.4 | 2.4 | 20.5 | 50.2 | 87.4 | 118.3 | 43.7 |
| 26.4 to 29.0 | 2.1 | 14.8 | 36.5 | 62.4 | 88.9 | 30.3 |
| 29.0 to 31.7 | 2.0 | 12.8 | 31.5 | 54.2 | 76.9 | 25.4 |
| 31.7 to 34.3 | 3.0 | 15.1 | 37.8 | 65.8 | 94.8 | 27.5 |
| 34.3 to 36.9 | 3.0 | 13.4 | 33.8 | 61.1 | 82.2 | 24.7 |
| 36.9 to 39.6 | 3.3 | 11.2 | 28.7 | 53.4 | 76.4 | 23.0 |
| 39.6 to 42.2 | 2.2 | 7.0 | 19.0 | 34.1 | 50.2 | 14.9 |
| 42.2 to 44.9 | 1.7 | 6.0 | 16.3 | 30.2 | 41.7 | 12.8 |
| 44.9 to 47.5 | 0.8 | 3.7 | 9.5 | 18.3 | 25.5 | 7.9 |
| 47.5 to 50.1 | 0.6 | 3.3 | 8.5 | 14.3 | 21.5 | 6.8 |
| 52.8 to 55.4 | 0.3 | 2.6 | 6.2 | 11.1 | 15.9 | 5.1 |
| 58.1 to 60.7 | 0.0 | 0.1 | 0.4 | 0.5 | 1.1 | 0.3 |
| 60.7 to 63.3 | 0.6 | 6.1 | 15.7 | 27.5 | 40.5 | 12.6 |
| 63.3 to 66.0 | 0.4 | 3.3 | 9.0 | 15.3 | 22.9 | 6.7 |
| 66.0 to 68.6 | 0.3 | 3.0 | 7.4 | 13.1 | 18.9 | 5.5 |
| 68.6 to 71.3 | 0.1 | 0.9 | 2.2 | 4.1 | 6.0 | 1.7 |
| 71.3 to 73.9 | 0.2 | 1.6 | 4.5 | 7.2 | 10.8 | 3.2 |
| 73.9 to 76.5 | 0.4 | 1.9 | 5.1 | 9.2 | 13.0 | 3.8 |
| 76.5 to 79.2 | 0.5 | 1.7 | 4.5 | 7.8 | 12.3 | 3.4 |
| 79.2 to 81.8 | 0.6 | 2.1 | 5.0 | 9.6 | 13.6 | 3.9 |
| 81.8 to 84.5 | 0.0 | 0.1 | 0.3 | 0.5 | 0.6 | 0.2 |
| 84.5 to 87.1 | 0.2 | 1.2 | 3.3 | 5.2 | 8.5 | 1.8 |
| 87.1 to 89.7 | 1.0 | 4.6 | 11.6 | 20.8 | 30.0 | 6.7 |
| 89.7 to 92.4 | 0.2 | 1.0 | 2.9 | 4.9 | 6.8 | 1.6 |
| 92.4 to 95.0 | 0.1 | 0.5 | 1.2 | 2.3 | 3.2 | 0.7 |
| 95.0 to 97.6 | 0.2 | 0.9 | 2.3 | 4.0 | 5.8 | 1.5 |
| 97.6 to 100.3 | 0.1 | 0.6 | 1.5 | 2.7 | 3.8 | 0.9 |
| 100.3 to 102.9 | 0.2 | 1.0 | 2.5 | 4.4 | 6.1 | 1.4 |
| 102.9 to 105.6 | 0.1 | 0.6 | 1.5 | 2.7 | 3.9 | 0.9 |
| 105.6 to 108.2 | 0.0 | 0.1 | 0.2 | 0.3 | 0.3 | 0.1 |

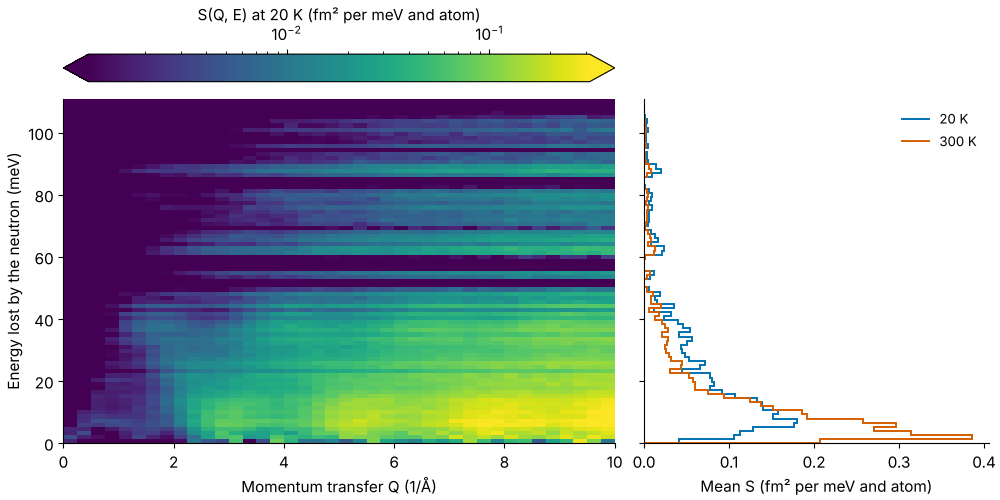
The coherent one-phonon scattering by a powder of S11 at 20 K (left, on a logarithmic scale), and its mean over Q from 2 to 10 1/Å at two temperatures (right). The speckle comes from sampling 100 vectors in each shell of Q.

These are the peaks of the mean spectrum at 20 K. A peak is a bin, 1.32 meV wide, that stands over three combined standard errors above the dip between it and any higher one. The search starts after the first bin that lies wholly above 0.1 THz, and at most the ten highest are listed.

| Energy (meV) | THz | S (fm² per meV and atom) | Standard error of S over ten batches of directions |
| --- | --- | --- | --- |
| 7.3 | 1.75 | 0.1795 | ±0.0024 |
| 19.1 | 4.63 | 0.0817 | ±0.0011 |
| 25.7 | 6.22 | 0.0720 | ±0.0006 |
| 33.6 | 8.14 | 0.0562 | ±0.0008 |
| 36.3 | 8.77 | 0.0544 | ±0.0005 |
| 41.6 | 10.05 | 0.0320 | ±0.0003 |
| 44.2 | 10.69 | 0.0355 | ±0.0004 |
| 48.2 | 11.65 | 0.0184 | ±0.0002 |
| 62.7 | 15.16 | 0.0236 | ±0.0003 |
| 87.8 | 21.22 | 0.0199 | ±0.0002 |

### Limits

As a test, six supercells were drawn from the harmonic phonons' own distribution of displacements, with zero-point motion. This is the rms force that the harmonic constants miss in them, as a share of the whole, at the first of 100, 300 and 600 K where it passes 40%. The test's supercell is smaller than the phonons', and has harmonic constants of its own. A large share need not shift an element's mean frequency much.

| T (K) | All atoms of S11 | F | V | Sb | Ce |
| --- | --- | --- | --- | --- | --- |
| 600 | 48% | 51% | 47% | 39% | 42% |

The bars cover the sampling alone. Incoherent scattering, absorption, scattering by several phonons and the modes' widths are left out, as is which Q and E an instrument can reach. For these phonons DFT's structure of S11 was relaxed afresh in the learned potential, which changed it by 1.9% in volume and up to 0.50 Å in an atom's place. The phonons are those of the result, which can differ from the search's structure too. In S11 48% of the rms force at 600 K isn't harmonic, so its values at that temperature and above are rough. No separate long-range electric term is added to the phonons, so the splitting of longitudinal from transverse optical modes is missing at Γ and rough near it. The potential has no spins, and magnetic scattering is left out.

Relaxed in the learned potential, S11 has the same structure as S8, with no atom over 0.01 Å from its counterpart. So these values are that one structure's, and can't tell those polymorphs apart.

## Powder patterns and thermal motion of polymorph S11

DFT here is VASP in r²SCAN+rVV10.

The phonons here are calculated in the learned interatomic potential that was used for the structure search.

A powder pattern is how a laboratory would recognise the phase. The lines' places follow from the cell by Bragg's law, λ = 2d sin θ, and their strengths from the structure factor F = Σ f·exp(−2π² g·U·g)·exp(2πi g·r), summed over the atoms. Here g is the reciprocal vector of length 1/d, r an atom's place, U its tensor of mean square displacements, and f its scattering strength. For X-rays f starts at the atomic number and falls with sin θ/λ, and for neutrons it's a fixed length, which doesn't grow with the atomic number. Both come from standard tables for neutral, natural atoms. The wavelength is set to λ = 1.5406 Å (copper Kα₁) throughout.

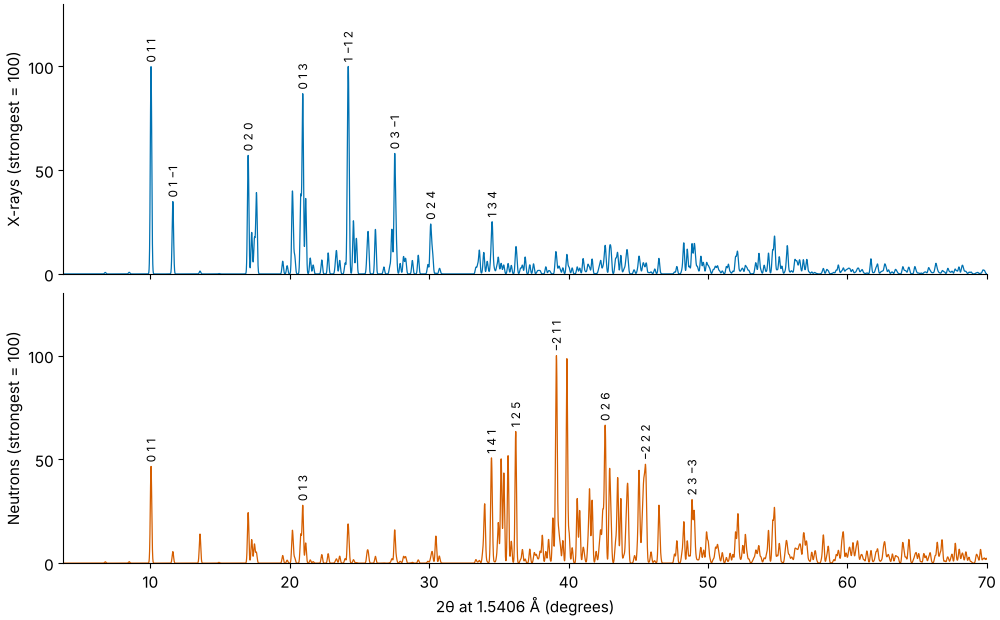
The calculated powder pattern of S11, for X-rays (top) and neutrons (bottom). Lines are given a full width of 0.12°, and some strong peaks are labelled, in the conventional cell of S11, by the reflection that adds the most at their top.

### Polymorph S11

DFT's static cell, in P1, has a = 5.300, b = 10.622 and c = 13.266 Å, with α = 79.9°, β = 80.0° and γ = 77.5°. The thermal strain comes from the learned potential's phonons in twelve strained cells. To first order it is the elastic compliance times Σ E·γ/V, where E is a mode's energy with its zero-point part, γ its Grüneisen tensor and V the volume. At 300 K that gives 0.57%, 1.83% and 1.13% along a, b and c. The cell then has a = 5.331, b = 10.817 and c = 13.416 Å, with α = 79.5°, β = 79.4° and γ = 76.6°, which is 3.0% larger in volume. The fractional coordinates are left as DFT's.

#### Thermal motion

An atom of mass m has U = Σ E·e·e*/(m·ω²), averaged over the mesh's wave vectors and summed over the branches, where E is a mode's energy with its zero-point part and e the atom's part of its eigenvector. These come from the learned potential's harmonic phonons, on a mesh of 12×6×4. A finite mesh misses a little of the longest waves' motion. At 300 K the distinct sites have the following, in Å², with B = 8π²U for the mean.

| Element and Wyckoff letter | x | y | z | Least U | Middle | Greatest | Mean U | B |
| --- | --- | --- | --- | --- | --- | --- | --- | --- |
| F a | 0.6012 | 0.7940 | 0.3720 | 0.0100 | 0.0169 | 0.0460 | 0.0243 | 1.92 |
| F a | 0.1584 | 0.9893 | 0.3008 | 0.0103 | 0.0158 | 0.0256 | 0.0172 | 1.36 |
| F a | 0.0880 | 0.8537 | 0.7855 | 0.0129 | 0.0360 | 0.0393 | 0.0294 | 2.32 |
| F a | 0.2134 | 0.9613 | 0.5869 | 0.0181 | 0.0297 | 0.0354 | 0.0277 | 2.19 |
| F a | 0.3464 | 0.9516 | 0.9513 | 0.0112 | 0.0230 | 0.0311 | 0.0218 | 1.72 |
| F a | 0.4621 | 0.9070 | 0.1430 | 0.0157 | 0.0169 | 0.0174 | 0.0167 | 1.31 |
| F a | 0.8634 | 0.1755 | 0.6160 | 0.0115 | 0.0198 | 0.0264 | 0.0192 | 1.52 |
| F a | 0.7136 | 0.0658 | 0.8147 | 0.0164 | 0.0188 | 0.0224 | 0.0192 | 1.52 |
| F a | 0.6865 | 0.9583 | 0.6553 | 0.0158 | 0.0270 | 0.0385 | 0.0271 | 2.14 |
| F a | 0.6453 | 0.0311 | 0.2629 | 0.0094 | 0.0166 | 0.0304 | 0.0188 | 1.49 |
| F a | 0.0923 | 0.7478 | 0.4042 | 0.0095 | 0.0222 | 0.0548 | 0.0288 | 2.27 |
| F a | 0.1678 | 0.0923 | 0.7625 | 0.0150 | 0.0191 | 0.0310 | 0.0217 | 1.72 |
| F a | 0.5586 | 0.5290 | 0.7480 | 0.0110 | 0.0160 | 0.0310 | 0.0193 | 1.53 |
| F a | 0.7813 | 0.9704 | 0.4445 | 0.0155 | 0.0309 | 0.0501 | 0.0322 | 2.54 |
| F a | 0.3305 | 0.2268 | 0.5686 | 0.0118 | 0.0268 | 0.0307 | 0.0231 | 1.82 |
| F a | 0.0643 | 0.2174 | 0.4155 | 0.0148 | 0.0309 | 0.0351 | 0.0269 | 2.13 |
| F a | 0.2036 | 0.4367 | 0.4425 | 0.0117 | 0.0193 | 0.0306 | 0.0205 | 1.62 |
| F a | 0.2735 | 0.2245 | 0.2243 | 0.0153 | 0.0270 | 0.0301 | 0.0241 | 1.90 |
| F a | 0.9774 | 0.8341 | 0.2193 | 0.0178 | 0.0202 | 0.0445 | 0.0275 | 2.17 |
| F a | 0.0430 | 0.4851 | 0.7930 | 0.0096 | 0.0183 | 0.0312 | 0.0197 | 1.55 |
| F a | 0.2174 | 0.2627 | 0.9155 | 0.0105 | 0.0201 | 0.0483 | 0.0263 | 2.08 |
| F a | 0.2039 | 0.5882 | 0.5966 | 0.0108 | 0.0205 | 0.0342 | 0.0219 | 1.73 |
| F a | 0.7456 | 0.3363 | 0.2601 | 0.0152 | 0.0436 | 0.0601 | 0.0396 | 3.13 |
| F a | 0.1250 | 0.4593 | 0.1302 | 0.0173 | 0.0321 | 0.0445 | 0.0313 | 2.47 |
| F a | 0.7138 | 0.3959 | 0.4874 | 0.0117 | 0.0179 | 0.0293 | 0.0196 | 1.55 |
| F a | 0.9518 | 0.3988 | 0.6353 | 0.0134 | 0.0182 | 0.0223 | 0.0180 | 1.42 |
| F a | 0.3050 | 0.7322 | 0.0716 | 0.0126 | 0.0273 | 0.0371 | 0.0256 | 2.03 |
| F a | 0.4338 | 0.5695 | 0.2549 | 0.0150 | 0.0182 | 0.0371 | 0.0234 | 1.85 |
| F a | 0.6517 | 0.4660 | 0.0701 | 0.0161 | 0.0444 | 0.0575 | 0.0393 | 3.11 |
| F a | 0.7175 | 0.6272 | 0.5548 | 0.0106 | 0.0177 | 0.0292 | 0.0192 | 1.51 |
| F a | 0.6986 | 0.3030 | 0.8785 | 0.0097 | 0.0189 | 0.0358 | 0.0215 | 1.70 |
| F a | 0.8677 | 0.5550 | 0.3022 | 0.0137 | 0.0211 | 0.0340 | 0.0229 | 1.81 |
| F a | 0.5708 | 0.1335 | 0.0660 | 0.0106 | 0.0192 | 0.0297 | 0.0199 | 1.57 |
| F a | 0.3102 | 0.4984 | 0.9280 | 0.0163 | 0.0275 | 0.0370 | 0.0270 | 2.13 |
| F a | 0.7034 | 0.7420 | 0.9128 | 0.0183 | 0.0341 | 0.0389 | 0.0305 | 2.40 |
| F a | 0.7755 | 0.6786 | 0.1135 | 0.0127 | 0.0218 | 0.0391 | 0.0245 | 1.94 |
| F a | 0.8354 | 0.9075 | 0.9987 | 0.0124 | 0.0173 | 0.0230 | 0.0176 | 1.39 |
| F a | 0.8212 | 0.7170 | 0.7120 | 0.0128 | 0.0417 | 0.0500 | 0.0348 | 2.75 |
| F a | 0.4360 | 0.3237 | 0.7242 | 0.0179 | 0.0271 | 0.0389 | 0.0280 | 2.21 |
| F a | 0.0795 | 0.1024 | 0.1079 | 0.0095 | 0.0200 | 0.0316 | 0.0204 | 1.61 |
| V a | 0.3547 | 0.0743 | 0.1870 | 0.0080 | 0.0096 | 0.0165 | 0.0114 | 0.90 |
| V a | 0.8688 | 0.8899 | 0.3378 | 0.0079 | 0.0094 | 0.0202 | 0.0125 | 0.99 |
| V a | 0.0504 | 0.2998 | 0.5163 | 0.0100 | 0.0122 | 0.0147 | 0.0123 | 0.97 |
| V a | 0.8789 | 0.5673 | 0.6755 | 0.0086 | 0.0100 | 0.0130 | 0.0105 | 0.83 |
| V a | 0.3820 | 0.3949 | 0.8363 | 0.0084 | 0.0101 | 0.0190 | 0.0125 | 0.99 |
| V a | 0.5578 | 0.8119 | 0.0205 | 0.0119 | 0.0121 | 0.0173 | 0.0138 | 1.09 |
| Sb a | 0.9635 | 0.0046 | 0.6990 | 0.0116 | 0.0143 | 0.0190 | 0.0149 | 1.18 |
| Sb a | 0.7750 | 0.4992 | 0.1839 | 0.0116 | 0.0173 | 0.0181 | 0.0157 | 1.24 |
| Ce a | 0.4638 | 0.5948 | 0.4375 | 0.0080 | 0.0087 | 0.0171 | 0.0113 | 0.89 |
| Ce a | 0.9512 | 0.1075 | 0.9486 | 0.0080 | 0.0089 | 0.0187 | 0.0119 | 0.94 |

| T (K) | Mean U of F | Mean U of V | Mean U of Sb | Mean U of Ce |
| --- | --- | --- | --- | --- |
| 0 | 0.0049 | 0.0018 | 0.0016 | 0.0013 |
| 100 | 0.0096 | 0.0046 | 0.0053 | 0.0041 |
| 200 | 0.0168 | 0.0083 | 0.0103 | 0.0078 |
| 300 | 0.0244 | 0.0122 | 0.0153 | 0.0116 |
| 400 | 0.0322 | 0.0161 | 0.0203 | 0.0154 |
| 600 | 0.0478 | 0.0240 | 0.0304 | 0.0230 |
| 900 | 0.0715 | 0.0358 | 0.0456 | 0.0345 |

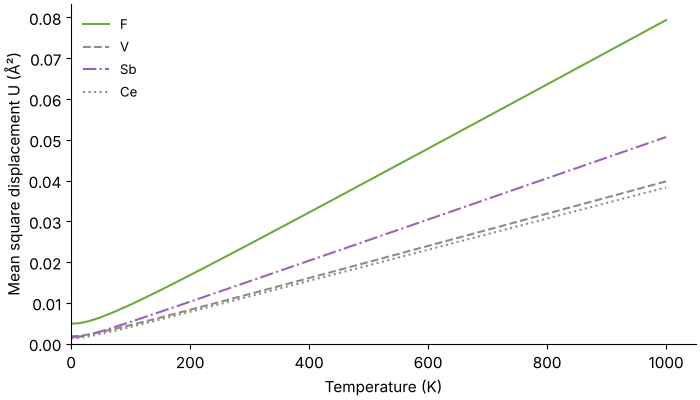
The harmonic mean square displacement along one direction in S11, averaged over directions and over each element's atoms. What remains at 0 K is zero-point motion.

#### The strongest X-ray line, worked through

For 0 1 1, d = 8.7903 Å, so 2θ = 10.05° and sin θ/λ = 0.0569 per Å. Each element's sum is over its atoms in the calculated cell of 50, and holds their phases and thermal factors.

| Element | f (electrons) | Sum, real part | Imaginary part |
| --- | --- | --- | --- |
| F | 8.76 | 3.087 | −0.099 |
| V | 22.01 | 1.126 | 2.185 |
| Sb | 49.62 | −0.693 | −1.863 |
| Ce | 56.00 | 1.909 | 0.544 |

Adding f times each sum gives |F| = 125.2 electrons. The line's strength is |F|² times the number of equivalent reflections, 2, times the Lorentz and polarisation factor (1 + cos²2θ)/(sin²θ·cos θ) = 257.5. Neutrons have the same form without the factor 1 + cos²2θ.

#### Lines

From 2θ = 3.1° to 70°, 442 distinct reflections reach 1% of the strongest for X-rays or for neutrons. These are the 150 strongest. Reflections that overlap are listed apart.

| h k l | d (Å) | 2θ (°) | Equivalents | X-ray F (electrons) | X-ray strength (strongest = 100) | Neutron F (fm) | Neutron strength (strongest = 100) |
| --- | --- | --- | --- | --- | --- | --- | --- |
| 0 1 1 | 8.7903 | 10.05 | 2 | 125.2 | 100.0 | 24.2 | 57.0 |
| 0 1 −1 | 7.6099 | 11.62 | 2 | 85.6 | 34.9 | 9.7 | 6.8 |
| 0 0 2 | 6.5218 | 13.57 | 2 | 20.0 | 1.4 | 17.9 | 17.2 |
| 0 2 0 | 5.2052 | 17.02 | 2 | 161.6 | 57.1 | 29.4 | 29.7 |
| 1 0 0 | 5.1293 | 17.27 | 2 | 97.1 | 20.0 | 20.4 | 13.9 |
| 1 1 1 | 5.0722 | 17.47 | 2 | 89.7 | 16.7 | 18.5 | 11.1 |
| 1 0 1 | 5.0346 | 17.60 | 2 | 100.8 | 20.8 | 12.3 | 4.8 |
| 1 1 0 | 5.0258 | 17.63 | 2 | 99.4 | 20.1 | 7.1 | 1.6 |
| 1 0 −1 | 4.5491 | 19.50 | 2 | 61.0 | 6.2 | 13.1 | 4.5 |
| 0 2 2 | 4.3952 | 20.19 | 2 | 148.6 | 34.0 | 26.0 | 16.6 |
| 1 1 −1 | 4.3825 | 20.25 | 2 | 82.9 | 10.5 | 14.2 | 4.9 |
| 1 0 2 | 4.3582 | 20.36 | 2 | 72.8 | 8.0 | 10.8 | 2.8 |
| 1 −1 0 | 4.2686 | 20.79 | 2 | 159.1 | 36.7 | 26.7 | 16.6 |
| 0 1 3 | 4.2395 | 20.94 | 2 | 245.8 | 86.3 | 38.4 | 33.8 |
| 1 2 1 | 4.1981 | 21.15 | 2 | 161.3 | 36.4 | 23.0 | 11.9 |
| 1 −1 1 | 4.1349 | 21.47 | 2 | 75.2 | 7.7 | 9.3 | 1.9 |
| −1 1 1 | 3.9831 | 22.30 | 2 | 73.3 | 6.7 | 15.8 | 5.0 |
| 1 2 2 | 3.9040 | 22.76 | 2 | 91.9 | 10.1 | 16.9 | 5.6 |
| 0 2 −2 | 3.8050 | 23.36 | 2 | 93.8 | 10.0 | 11.0 | 2.3 |
| 1 0 −2 | 3.7691 | 23.59 | 2 | 76.6 | 6.5 | 15.0 | 4.1 |
| 1 −1 2 | 3.6798 | 24.17 | 2 | 250.3 | 66.3 | 31.5 | 17.3 |
| 1 2 −1 | 3.6695 | 24.24 | 2 | 237.4 | 59.3 | 25.5 | 11.3 |
| 1 1 −2 | 3.6203 | 24.57 | 2 | 157.8 | 25.5 | 10.9 | 2.0 |
| 1 0 3 | 3.5897 | 24.78 | 2 | 130.6 | 17.1 | 4.3 | 0.3 |
| 0 3 1 | 3.4830 | 25.55 | 2 | 95.4 | 8.6 | 18.7 | 5.5 |
| −1 1 2 | 3.4723 | 25.63 | 2 | 135.0 | 17.1 | 18.0 | 5.0 |
| 1 2 3 | 3.4052 | 26.15 | 2 | 154.8 | 21.5 | 16.4 | 4.0 |
| 0 0 4 | 3.2609 | 27.33 | 2 | 160.4 | 21.0 | 13.4 | 2.5 |
| 0 3 −1 | 3.2374 | 27.53 | 2 | 261.7 | 55.1 | 37.8 | 19.3 |
| 1 −2 1 | 3.2278 | 27.61 | 2 | 95.9 | 7.4 | 4.8 | 0.3 |
| −1 2 1 | 3.2242 | 27.64 | 2 | 113.7 | 10.3 | 14.2 | 2.7 |
| 1 3 2 | 3.1658 | 28.16 | 2 | 103.4 | 8.2 | 17.3 | 3.9 |
| 1 0 −3 | 3.0977 | 28.80 | 2 | 94.3 | 6.5 | 6.2 | 0.5 |
| 1 1 4 | 3.0537 | 29.22 | 2 | 112.8 | 9.0 | 12.6 | 1.9 |
| 0 2 4 | 2.9663 | 30.10 | 2 | 155.4 | 16.1 | 7.2 | 0.6 |
| −1 2 2 | 2.9625 | 30.14 | 2 | 93.5 | 5.8 | 11.4 | 1.5 |
| −1 1 3 | 2.9540 | 30.23 | 2 | 99.9 | 6.6 | 18.6 | 3.9 |
| 0 3 3 | 2.9301 | 30.48 | 2 | 24.7 | 0.4 | 37.8 | 16.0 |
| 2 1 1 | 2.6649 | 33.60 | 2 | 146.5 | 11.2 | 13.1 | 1.6 |
| −1 2 3 | 2.6404 | 33.92 | 2 | 134.9 | 9.4 | 13.2 | 1.6 |
| 1 3 −2 | 2.6401 | 33.93 | 2 | 36.1 | 0.7 | 25.9 | 6.2 |
| 1 −3 0 | 2.6353 | 33.99 | 2 | 14.7 | 0.1 | 58.3 | 31.0 |
| 0 4 0 | 2.6026 | 34.43 | 2 | 86.4 | 3.7 | 32.0 | 9.1 |
| 1 4 1 | 2.6007 | 34.46 | 2 | 12.6 | 0.1 | 61.9 | 34.0 |
| 0 2 −4 | 2.5971 | 34.51 | 2 | 144.4 | 10.3 | 55.2 | 27.1 |
| 1 3 4 | 2.5954 | 34.53 | 2 | 163.2 | 13.2 | 8.7 | 0.7 |
| 2 0 0 | 2.5646 | 34.96 | 2 | 94.9 | 4.3 | 44.9 | 17.5 |
| 1 1 5 | 2.5521 | 35.14 | 2 | 58.2 | 1.6 | 34.6 | 10.3 |
| 0 4 2 | 2.5496 | 35.17 | 2 | 88.9 | 3.8 | 78.7 | 53.1 |
| 0 3 −3 | 2.5366 | 35.36 | 2 | 34.9 | 0.6 | 69.5 | 41.0 |
| 2 2 2 | 2.5361 | 35.36 | 2 | 75.3 | 2.7 | 37.6 | 12.0 |
| −1 1 4 | 2.5157 | 35.66 | 2 | 83.2 | 3.2 | 85.6 | 61.2 |
| 1 1 −4 | 2.4998 | 35.90 | 2 | 95.2 | 4.1 | 39.5 | 12.9 |
| 1 2 5 | 2.4787 | 36.21 | 2 | 82.5 | 3.0 | 79.4 | 51.2 |
| 1 0 5 | 2.4786 | 36.21 | 2 | 107.5 | 5.1 | 53.9 | 23.6 |
| −1 3 2 | 2.4739 | 36.28 | 2 | 114.8 | 5.8 | 7.0 | 0.4 |
| 0 1 −5 | 2.4472 | 36.69 | 2 | 85.7 | 3.2 | 30.7 | 7.5 |
| 1 4 3 | 2.4347 | 36.89 | 2 | 138.2 | 8.2 | 17.7 | 2.4 |
| 2 0 3 | 2.3681 | 37.97 | 2 | 58.7 | 1.4 | 30.0 | 6.7 |
| 2 3 1 | 2.3589 | 38.12 | 2 | 8.3 | 0.0 | 47.1 | 16.4 |
| 2 3 2 | 2.3441 | 38.37 | 2 | 93.5 | 3.4 | 30.6 | 6.8 |
| 1 3 −3 | 2.3326 | 38.57 | 2 | 37.3 | 0.5 | 42.1 | 12.8 |
| 2 −1 2 | 2.3146 | 38.88 | 2 | 10.6 | 0.0 | 61.1 | 26.7 |
| 0 4 −2 | 2.3036 | 39.07 | 2 | 146.9 | 8.1 | 61.3 | 26.5 |
| 1 2 −4 | 2.3020 | 39.10 | 2 | 29.6 | 0.3 | 61.8 | 27.0 |
| −2 1 1 | 2.2993 | 39.15 | 2 | 115.7 | 5.0 | 87.8 | 54.3 |
| 2 3 0 | 2.2990 | 39.15 | 2 | 25.9 | 0.3 | 73.3 | 37.8 |
| 1 −1 5 | 2.2914 | 39.29 | 2 | 19.3 | 0.1 | 46.9 | 15.4 |
| 2 1 −2 | 2.2849 | 39.40 | 2 | 67.3 | 1.7 | 37.8 | 9.9 |
| 2 0 −2 | 2.2745 | 39.59 | 2 | 89.8 | 3.0 | 43.9 | 13.3 |
| 2 1 4 | 2.2595 | 39.87 | 2 | 96.5 | 3.4 | 54.0 | 19.9 |
| 2 3 3 | 2.2586 | 39.88 | 2 | 125.3 | 5.6 | 121.1 | 100.0 |
| 0 3 5 | 2.2499 | 40.04 | 2 | 89.0 | 2.8 | 49.4 | 16.5 |
| 2 2 4 | 2.2382 | 40.26 | 2 | 90.6 | 2.9 | 36.8 | 9.1 |
| 1 −3 3 | 2.2192 | 40.62 | 2 | 97.7 | 3.3 | 75.4 | 37.5 |
| 1 4 −2 | 2.2100 | 40.80 | 2 | 90.4 | 2.8 | 68.5 | 30.7 |
| 1 0 −5 | 2.1973 | 41.04 | 2 | 133.4 | 6.0 | 19.1 | 2.4 |
| 2 0 4 | 2.1791 | 41.40 | 2 | 74.1 | 1.8 | 36.5 | 8.5 |
| 0 0 6 | 2.1739 | 41.51 | 2 | 12.8 | 0.1 | 81.7 | 42.4 |
| −1 1 5 | 2.1658 | 41.67 | 2 | 84.4 | 2.3 | 41.1 | 10.6 |
| −2 1 2 | 2.1643 | 41.70 | 2 | 125.9 | 5.2 | 66.4 | 27.7 |
| 1 −4 0 | 2.1505 | 41.98 | 2 | 27.3 | 0.2 | 33.4 | 6.9 |
| 1 2 6 | 2.1386 | 42.22 | 2 | 92.3 | 2.7 | 39.8 | 9.8 |
| 1 1 −5 | 2.1343 | 42.31 | 2 | 71.2 | 1.6 | 50.7 | 15.8 |
| 2 −2 1 | 2.1278 | 42.45 | 2 | 76.1 | 1.8 | 63.3 | 24.4 |
| 2 3 4 | 2.1233 | 42.54 | 2 | 104.9 | 3.4 | 50.9 | 15.7 |
| 0 2 6 | 2.1198 | 42.62 | 2 | 174.0 | 9.4 | 94.4 | 53.9 |
| 1 0 6 | 2.1176 | 42.66 | 2 | 112.6 | 3.9 | 71.0 | 30.5 |
| 0 5 1 | 2.1047 | 42.94 | 2 | 172.7 | 9.1 | 90.7 | 49.2 |
| 1 −4 1 | 2.1020 | 42.99 | 2 | 125.8 | 4.8 | 35.3 | 7.4 |
| 2 4 1 | 2.0995 | 43.05 | 2 | 120.3 | 4.4 | 59.0 | 20.7 |
| 1 5 0 | 2.0831 | 43.41 | 2 | 118.2 | 4.2 | 33.6 | 6.6 |
| 2 0 −3 | 2.0782 | 43.51 | 2 | 150.4 | 6.7 | 77.9 | 35.4 |
| 2 1 −3 | 2.0763 | 43.56 | 2 | 85.4 | 2.2 | 55.2 | 17.8 |
| 2 −2 2 | 2.0674 | 43.75 | 2 | 174.6 | 8.9 | 80.7 | 37.7 |
| 2 1 5 | 2.0509 | 44.12 | 2 | 125.5 | 4.5 | 56.3 | 18.1 |
| 2 4 0 | 2.0477 | 44.20 | 2 | 160.2 | 7.3 | 57.5 | 18.8 |
| 2 4 3 | 2.0462 | 44.23 | 2 | 84.4 | 2.0 | 46.3 | 12.2 |
| 2 2 5 | 2.0441 | 44.28 | 2 | 105.2 | 3.2 | 68.8 | 26.8 |
| 1 −3 4 | 2.0152 | 44.95 | 2 | 76.5 | 1.6 | 39.3 | 8.5 |
| 1 4 −3 | 2.0112 | 45.04 | 2 | 105.4 | 3.0 | 51.4 | 14.5 |
| 0 5 −1 | 2.0106 | 45.05 | 2 | 127.5 | 4.5 | 81.4 | 36.4 |
| 1 −4 2 | 2.0073 | 45.13 | 2 | 109.5 | 3.3 | 44.9 | 11.1 |
| −2 1 3 | 2.0017 | 45.27 | 2 | 53.5 | 0.8 | 52.9 | 15.2 |
| 1 2 −5 | 1.9985 | 45.34 | 2 | 115.5 | 3.6 | 66.3 | 23.9 |
| 0 5 3 | 1.9955 | 45.41 | 2 | 47.8 | 0.6 | 73.6 | 29.4 |
| −2 2 2 | 1.9915 | 45.51 | 2 | 55.6 | 0.8 | 84.2 | 38.3 |
| 1 −1 6 | 1.9887 | 45.58 | 2 | 134.8 | 4.8 | 71.1 | 27.3 |
| −1 4 3 | 1.9746 | 45.92 | 2 | 58.4 | 0.9 | 34.5 | 6.3 |
| 0 3 −5 | 1.9521 | 46.48 | 2 | 151.8 | 5.9 | 51.5 | 13.8 |
| 2 4 4 | 1.9520 | 46.49 | 2 | 69.3 | 1.2 | 58.7 | 18.0 |
| 0 4 −4 | 1.9025 | 47.77 | 2 | 106.6 | 2.7 | 49.9 | 12.4 |
| 1 −4 3 | 1.8838 | 48.27 | 2 | 173.1 | 7.0 | 53.1 | 13.8 |
| 1 5 −2 | 1.8749 | 48.52 | 2 | 169.5 | 6.7 | 48.0 | 11.1 |
| 2 3 −3 | 1.8628 | 48.85 | 2 | 237.4 | 12.8 | 85.0 | 34.6 |
| −2 3 1 | 1.8595 | 48.95 | 2 | 114.4 | 3.0 | 41.5 | 8.2 |
| 2 −1 5 | 1.8571 | 49.01 | 2 | 214.8 | 10.4 | 73.6 | 25.7 |
| 2 −2 4 | 1.8399 | 49.50 | 2 | 179.0 | 7.1 | 40.3 | 7.6 |
| 1 3 −5 | 1.8267 | 49.88 | 2 | 107.2 | 2.5 | 44.8 | 9.3 |
| 2 5 3 | 1.8255 | 49.92 | 2 | 115.3 | 2.9 | 35.7 | 5.9 |
| 0 4 6 | 1.8039 | 50.56 | 2 | 104.7 | 2.3 | 38.9 | 6.8 |
| 2 3 6 | 1.8000 | 50.67 | 2 | 121.2 | 3.1 | 44.9 | 9.1 |
| 0 5 5 | 1.7581 | 51.97 | 2 | 187.9 | 7.0 | 61.7 | 16.5 |
| 1 6 3 | 1.7542 | 52.09 | 2 | 181.2 | 6.5 | 28.8 | 3.6 |
| 0 3 7 | 1.7524 | 52.15 | 2 | 165.8 | 5.4 | 78.0 | 26.1 |
| 0 6 2 | 1.7415 | 52.50 | 2 | 97.4 | 1.8 | 47.5 | 9.6 |
| −2 2 4 | 1.7362 | 52.68 | 2 | 131.7 | 3.3 | 58.0 | 14.2 |
| −1 3 6 | 1.7068 | 53.66 | 2 | 173.9 | 5.6 | 40.2 | 6.6 |
| 1 4 7 | 1.6868 | 54.34 | 2 | 232.5 | 9.7 | 67.8 | 18.5 |
| 3 0 3 | 1.6782 | 54.65 | 2 | 218.3 | 8.4 | 74.4 | 22.0 |
| 3 3 0 | 1.6753 | 54.75 | 2 | 142.6 | 3.6 | 44.1 | 7.7 |
| 3 2 −1 | 1.6745 | 54.78 | 2 | 252.6 | 11.2 | 74.0 | 21.7 |
| 3 1 4 | 1.6654 | 55.10 | 2 | 186.9 | 6.1 | 44.5 | 7.8 |
| −2 4 1 | 1.6508 | 55.63 | 2 | 97.4 | 1.6 | 40.2 | 6.3 |
| 1 −3 6 | 1.6486 | 55.71 | 2 | 214.5 | 7.8 | 36.0 | 5.0 |
| 1 −5 3 | 1.6244 | 56.61 | 2 | 80.5 | 1.1 | 39.4 | 5.8 |
| 0 6 −2 | 1.6187 | 56.83 | 2 | 189.0 | 5.8 | 57.2 | 12.3 |
| 1 6 −2 | 1.6166 | 56.91 | 2 | 88.8 | 1.3 | 53.5 | 10.7 |
| −2 2 5 | 1.6029 | 57.44 | 2 | 77.8 | 1.0 | 41.8 | 6.4 |
| 2 5 6 | 1.5817 | 58.29 | 2 | 112.9 | 1.9 | 59.5 | 12.7 |
| −1 3 7 | 1.5474 | 59.71 | 2 | 110.1 | 1.8 | 63.1 | 13.8 |
| 1 −5 4 | 1.5313 | 60.40 | 2 | 56.4 | 0.4 | 42.9 | 6.3 |
| 1 7 3 | 1.5236 | 60.74 | 2 | 79.2 | 0.9 | 47.8 | 7.7 |
| 0 4 8 | 1.4832 | 62.58 | 2 | 44.7 | 0.3 | 46.4 | 7.0 |
| −2 4 4 | 1.4813 | 62.67 | 2 | 171.8 | 3.8 | 49.7 | 8.0 |
| 2 7 2 | 1.4546 | 63.95 | 2 | 71.0 | 0.6 | 48.8 | 7.5 |
| 1 2 −8 | 1.4060 | 66.44 | 2 | 97.1 | 1.1 | 59.0 | 10.3 |
| 1 −1 9 | 1.3996 | 66.79 | 2 | 63.2 | 0.5 | 62.8 | 11.6 |
| 0 7 5 | 1.3823 | 67.73 | 2 | 130.7 | 1.9 | 59.6 | 10.3 |
| 1 7 −3 | 1.3506 | 69.55 | 2 | 38.4 | 0.2 | 52.9 | 7.8 |

### Limits

As a test, six supercells were drawn from the harmonic phonons' own distribution of displacements, with zero-point motion. This is the rms force that the harmonic constants miss in them, as a share of the whole, at the first of 100, 300 and 600 K where it passes 40%. The test's supercell is smaller than the phonons', and has harmonic constants of its own. A large share need not shift an element's mean frequency much.

| T (K) | All atoms of S11 | F | V | Sb | Ce |
| --- | --- | --- | --- | --- | --- |
| 600 | 48% | 51% | 47% | 39% | 42% |

Texture, absorption, anomalous scattering and diffuse scattering are left out. The peaks' angles have no error bar, since the learned potential's relaxed structure is too far from DFT's for their lines to be compared. The neutron pattern is the nuclei's alone, with no magnetic lines. For these phonons DFT's structure of S11 was relaxed afresh in the learned potential, which changed it by 1.9% in volume and up to 0.50 Å in an atom's place. Only the thermal motion and expansion come from the result, which can differ from the search's structure too. In S11 48% of the rms force at 600 K isn't harmonic, so its values at that temperature and above are rough. No separate long-range electric term is added to the phonons, so the splitting of longitudinal from transverse optical modes is missing at Γ and rough near it.

Relaxed in the learned potential, S11 has the same structure as S8, with no atom over 0.01 Å from its counterpart. So the thermal motion and expansion here are that one structure's, and can't tell those polymorphs apart.



Further known sources of error: the mesh of k-points or wave vectors.

## Local structure and the atoms' vibrations of polymorph S11

The phonons here are calculated in the learned interatomic potential that was used for the structure search.

Total scattering and X-ray absorption fine structure see distances between atoms, blurred by vibration. Neighbours tend to move together, so the blur is less than their separate motions would give. For two atoms joined by the unit vector d, the mean square relative displacement is σ² = d·U₁·d + d·U₂·d − 2⟨(d·u₁)(d·u₂)⟩, where U is an atom's own mean square displacement and the last term is summed over all the phonons with their phases.

### Polymorph S11

The phonons are the learned potential's, from a supercell of 3000 atoms and a mesh of 12×6×4 wave vectors. Distances are those of its static structure, with no thermal expansion.

#### Near contacts

Each row is a set of contacts that symmetry makes equal, in the first shell of its two elements. Two elements are listed if their shortest distance is within 1.25 times the larger of their nearest-neighbour distances. A shell ends at the widest gap in their distances that begins within 1.35 times the shortest. σ² is in Å². The last column is the share of the two atoms' separate motion at 300 K that their moving together removes.

| Pair | Length (Å) | In the primitive cell | σ² at 20 K | σ² at 100 K | σ² at 200 K | σ² at 300 K | σ² at 450 K | σ² at 600 K | Correlation |
| --- | --- | --- | --- | --- | --- | --- | --- | --- | --- |
| V–F | 1.681 | 1 | 0.0015 | 0.0015 | 0.0015 | 0.0016 | 0.0018 | 0.0020 | 94% |
| V–F | 1.685 | 1 | 0.0015 | 0.0015 | 0.0015 | 0.0016 | 0.0018 | 0.0021 | 95% |
| V–F | 1.699 | 1 | 0.0016 | 0.0016 | 0.0016 | 0.0017 | 0.0019 | 0.0022 | 93% |
| V–F | 1.700 | 1 | 0.0017 | 0.0017 | 0.0018 | 0.0019 | 0.0022 | 0.0026 | 94% |
| V–F | 1.710 | 1 | 0.0016 | 0.0016 | 0.0016 | 0.0017 | 0.0019 | 0.0022 | 96% |
| V–F | 1.712 | 1 | 0.0017 | 0.0017 | 0.0018 | 0.0019 | 0.0022 | 0.0026 | 92% |
| V–F | 1.717 | 1 | 0.0017 | 0.0017 | 0.0018 | 0.0019 | 0.0022 | 0.0026 | 95% |
| V–F | 1.718 | 1 | 0.0016 | 0.0016 | 0.0016 | 0.0017 | 0.0019 | 0.0023 | 96% |
| V–F | 1.728 | 1 | 0.0016 | 0.0016 | 0.0017 | 0.0018 | 0.0020 | 0.0024 | 95% |
| V–F | 1.730 | 1 | 0.0016 | 0.0017 | 0.0017 | 0.0018 | 0.0020 | 0.0024 | 95% |
| V–F | 1.843 | 1 | 0.0022 | 0.0022 | 0.0023 | 0.0025 | 0.0031 | 0.0038 | 90% |
| V–F | 1.849 | 1 | 0.0022 | 0.0022 | 0.0023 | 0.0026 | 0.0032 | 0.0039 | 89% |
| V–F | 1.861 | 1 | 0.0023 | 0.0023 | 0.0024 | 0.0027 | 0.0034 | 0.0042 | 86% |
| V–F | 1.861 | 1 | 0.0025 | 0.0025 | 0.0028 | 0.0033 | 0.0043 | 0.0053 | 87% |
| V–F | 1.862 | 1 | 0.0023 | 0.0023 | 0.0025 | 0.0028 | 0.0035 | 0.0043 | 85% |
| V–F | 1.863 | 1 | 0.0023 | 0.0023 | 0.0025 | 0.0029 | 0.0037 | 0.0045 | 86% |
| V–F | 1.864 | 1 | 0.0023 | 0.0023 | 0.0025 | 0.0028 | 0.0035 | 0.0043 | 86% |
| V–F | 1.867 | 1 | 0.0023 | 0.0023 | 0.0025 | 0.0028 | 0.0035 | 0.0043 | 87% |
| V–F | 1.871 | 1 | 0.0024 | 0.0024 | 0.0026 | 0.0030 | 0.0037 | 0.0046 | 86% |
| V–F | 1.872 | 1 | 0.0023 | 0.0024 | 0.0025 | 0.0029 | 0.0036 | 0.0045 | 85% |
| V–F | 1.872 | 1 | 0.0023 | 0.0023 | 0.0025 | 0.0029 | 0.0037 | 0.0045 | 86% |
| V–F | 1.878 | 1 | 0.0025 | 0.0025 | 0.0028 | 0.0033 | 0.0043 | 0.0053 | 87% |
| V–F | 1.880 | 1 | 0.0023 | 0.0024 | 0.0026 | 0.0030 | 0.0038 | 0.0048 | 85% |
| V–F | 1.882 | 1 | 0.0026 | 0.0026 | 0.0029 | 0.0034 | 0.0044 | 0.0055 | 90% |
| V–F | 1.882 | 1 | 0.0024 | 0.0024 | 0.0027 | 0.0031 | 0.0039 | 0.0049 | 85% |
| V–F | 1.891 | 1 | 0.0024 | 0.0025 | 0.0027 | 0.0032 | 0.0041 | 0.0051 | 84% |
| V–F | 1.901 | 1 | 0.0025 | 0.0025 | 0.0028 | 0.0033 | 0.0043 | 0.0054 | 82% |
| V–F | 1.901 | 1 | 0.0026 | 0.0026 | 0.0030 | 0.0035 | 0.0046 | 0.0057 | 85% |
| V–F | 1.961 | 1 | 0.0027 | 0.0029 | 0.0034 | 0.0041 | 0.0054 | 0.0069 | 79% |
| V–F | 1.975 | 1 | 0.0028 | 0.0030 | 0.0035 | 0.0043 | 0.0058 | 0.0073 | 79% |
| V–F | 1.986 | 1 | 0.0029 | 0.0031 | 0.0038 | 0.0047 | 0.0063 | 0.0081 | 79% |
| V–F | 1.986 | 1 | 0.0029 | 0.0031 | 0.0037 | 0.0046 | 0.0061 | 0.0078 | 77% |
| V–F | 1.999 | 1 | 0.0028 | 0.0030 | 0.0035 | 0.0043 | 0.0057 | 0.0073 | 83% |
| V–F | 2.011 | 1 | 0.0031 | 0.0033 | 0.0041 | 0.0052 | 0.0071 | 0.0091 | 83% |
| V–F | 2.034 | 1 | 0.0030 | 0.0033 | 0.0040 | 0.0051 | 0.0069 | 0.0089 | 80% |
| V–F | 2.057 | 1 | 0.0034 | 0.0037 | 0.0046 | 0.0060 | 0.0082 | 0.0106 | 83% |
| Sb–F | 1.838 | 1 | 0.0014 | 0.0014 | 0.0015 | 0.0015 | 0.0018 | 0.0021 | 95% |
| Sb–F | 1.839 | 1 | 0.0014 | 0.0014 | 0.0015 | 0.0015 | 0.0018 | 0.0021 | 96% |
| Sb–F | 1.843 | 1 | 0.0015 | 0.0015 | 0.0015 | 0.0016 | 0.0018 | 0.0021 | 96% |
| Sb–F | 1.843 | 1 | 0.0014 | 0.0015 | 0.0015 | 0.0016 | 0.0018 | 0.0021 | 95% |
| Sb–F | 1.848 | 1 | 0.0015 | 0.0015 | 0.0015 | 0.0016 | 0.0019 | 0.0022 | 94% |
| Sb–F | 1.850 | 1 | 0.0015 | 0.0015 | 0.0015 | 0.0016 | 0.0018 | 0.0022 | 95% |
| Sb–F | 1.912 | 1 | 0.0018 | 0.0018 | 0.0019 | 0.0021 | 0.0026 | 0.0032 | 94% |
| Sb–F | 1.921 | 1 | 0.0018 | 0.0018 | 0.0020 | 0.0022 | 0.0027 | 0.0033 | 93% |
| Sb–F | 1.923 | 1 | 0.0018 | 0.0018 | 0.0019 | 0.0022 | 0.0027 | 0.0033 | 94% |
| Sb–F | 1.927 | 1 | 0.0019 | 0.0019 | 0.0020 | 0.0022 | 0.0028 | 0.0034 | 94% |
| Sb–F | 1.946 | 1 | 0.0019 | 0.0020 | 0.0021 | 0.0024 | 0.0030 | 0.0037 | 92% |
| Sb–F | 1.948 | 1 | 0.0019 | 0.0020 | 0.0021 | 0.0024 | 0.0030 | 0.0037 | 90% |
| Ce–F | 2.318 | 1 | 0.0030 | 0.0033 | 0.0043 | 0.0056 | 0.0077 | 0.0100 | 75% |
| Ce–F | 2.327 | 1 | 0.0028 | 0.0031 | 0.0041 | 0.0053 | 0.0074 | 0.0095 | 80% |
| Ce–F | 2.335 | 1 | 0.0028 | 0.0031 | 0.0040 | 0.0051 | 0.0071 | 0.0092 | 76% |
| Ce–F | 2.350 | 1 | 0.0029 | 0.0032 | 0.0042 | 0.0054 | 0.0076 | 0.0098 | 75% |
| Ce–F | 2.355 | 1 | 0.0029 | 0.0033 | 0.0044 | 0.0057 | 0.0080 | 0.0103 | 76% |
| Ce–F | 2.356 | 1 | 0.0029 | 0.0032 | 0.0043 | 0.0057 | 0.0079 | 0.0102 | 74% |
| Ce–F | 2.365 | 1 | 0.0030 | 0.0034 | 0.0047 | 0.0062 | 0.0086 | 0.0112 | 76% |
| Ce–F | 2.366 | 1 | 0.0028 | 0.0033 | 0.0044 | 0.0058 | 0.0081 | 0.0105 | 70% |
| Ce–F | 2.367 | 1 | 0.0033 | 0.0038 | 0.0052 | 0.0069 | 0.0098 | 0.0127 | 73% |
| Ce–F | 2.379 | 1 | 0.0029 | 0.0034 | 0.0045 | 0.0060 | 0.0084 | 0.0109 | 77% |
| Ce–F | 2.382 | 1 | 0.0031 | 0.0037 | 0.0051 | 0.0068 | 0.0096 | 0.0126 | 72% |
| Ce–F | 2.404 | 1 | 0.0031 | 0.0036 | 0.0050 | 0.0066 | 0.0093 | 0.0121 | 73% |
| Ce–F | 2.507 | 1 | 0.0040 | 0.0048 | 0.0070 | 0.0096 | 0.0137 | 0.0180 | 72% |
| Ce–F | 2.516 | 1 | 0.0042 | 0.0051 | 0.0075 | 0.0104 | 0.0149 | 0.0196 | 66% |
| Ce–F | 2.558 | 1 | 0.0045 | 0.0057 | 0.0086 | 0.0120 | 0.0174 | 0.0229 | 64% |
| Ce–F | 2.603 | 1 | 0.0050 | 0.0067 | 0.0107 | 0.0151 | 0.0220 | 0.0291 | 54% |

Where a shell is narrow, a measurement sees its thermal σ² and the static variance of its lengths added together. By kind, and split at any gap of over 0.2 Å, these are:

| Pair | Contacts in the primitive cell | Mean length (Å) | Static variance (Å²) | Thermal σ² at 20 K (Å²) | At 300 K | Range of lengths (Å) | Range of σ² at 300 K |
| --- | --- | --- | --- | --- | --- | --- | --- |
| V–F | 36 | 1.855 | 0.0113 | 0.0023 | 0.0030 | 1.681 to 2.057 | 0.0016 to 0.0060 |
| Sb–F | 12 | 1.887 | 0.0019 | 0.0017 | 0.0019 | 1.838 to 1.948 | 0.0015 to 0.0024 |
| Ce–F | 16 | 2.405 | 0.0073 | 0.0033 | 0.0074 | 2.318 to 2.603 | 0.0051 to 0.0151 |

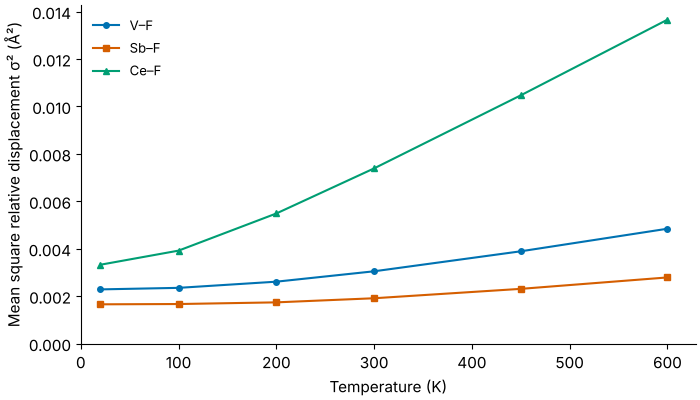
The mean σ² of each kind of near contact in S11. A stiff bond has a small value that rises slowly.

#### Pair distribution

Every pair within 13.5 Å adds a Gaussian of variance σ² at its distance. With ρᵢⱼ(r) the pairs of two elements per Å and per atom, each counted from both of its atoms, ρ the atoms per Å³ and w an element's weight, G(r) = Σ wᵢ·wⱼ·ρᵢⱼ(r)/(⟨w⟩²·r) − 4πr·ρ. Here ρ = 1/14.486. For X-rays w is taken as the atomic number, and for neutrons it is the natural element's scattering length in pymatgen's table. That length is negative for V, whose pairs with the other elements give negative peaks. At 300 K, in 1/Å²:

| r (Å) | X-rays | neutrons |
| --- | --- | --- |
| 1.20 | −1.04 | −1.04 |
| 1.30 | −1.13 | −1.13 |
| 1.40 | −1.21 | −1.21 |
| 1.50 | −1.30 | −1.30 |
| 1.60 | −1.27 | −1.40 |
| 1.70 | 0.64 | −1.66 |
| 1.80 | 1.71 | −0.69 |
| 1.90 | 4.04 | −0.15 |
| 2.00 | 0.12 | −1.38 |
| 2.10 | −1.47 | −1.84 |
| 2.20 | −1.48 | −1.71 |
| 2.30 | 0.21 | −0.74 |
| 2.40 | 0.86 | 0.67 |
| 2.50 | 0.22 | 2.78 |
| 2.60 | 0.33 | 5.01 |
| 2.70 | −0.13 | 4.55 |
| 2.80 | −0.96 | 2.38 |
| 2.90 | −1.50 | 0.83 |
| 3.00 | −1.78 | 0.00 |
| 3.10 | −1.97 | −0.57 |
| 3.20 | −2.12 | −1.00 |
| 3.30 | −2.16 | −1.29 |
| 3.40 | −1.97 | −1.31 |
| 3.50 | −1.40 | −1.35 |
| 3.60 | 0.42 | −1.33 |
| 3.70 | 1.84 | −0.82 |
| 3.80 | 0.58 | −0.42 |
| 3.90 | −0.03 | −0.79 |
| 4.00 | 1.70 | −0.76 |
| 4.10 | 3.37 | −0.54 |
| 4.20 | 1.44 | −0.44 |
| 4.30 | −0.17 | −0.43 |
| 4.40 | −0.39 | −0.32 |
| 4.50 | −0.23 | −0.02 |
| 4.60 | −0.13 | 0.35 |
| 4.70 | −0.01 | 0.63 |
| 4.80 | 0.21 | 0.86 |
| 4.90 | 0.31 | 1.04 |
| 5.00 | 0.11 | 1.07 |
| 5.10 | −0.07 | 1.04 |
| 5.20 | 0.26 | 1.06 |
| 5.30 | 1.35 | 1.08 |
| 5.40 | 2.06 | 0.85 |
| 5.50 | 1.30 | 0.27 |
| 5.60 | 0.12 | −0.42 |
| 5.70 | −0.52 | −0.93 |
| 5.80 | −0.72 | −1.10 |
| 5.90 | −0.76 | −0.96 |
| 6.00 | −0.97 | −0.83 |
| 6.10 | −1.17 | −0.76 |
| 6.20 | −1.15 | −0.62 |
| 6.30 | −0.91 | −0.38 |
| 6.40 | −0.48 | −0.07 |
| 6.50 | −0.14 | 0.19 |
| 6.60 | 0.05 | 0.34 |
| 6.70 | 0.21 | 0.41 |
| 6.80 | 0.17 | 0.39 |
| 6.90 | −0.24 | 0.33 |
| 7.00 | −0.47 | 0.30 |
| 7.10 | −0.34 | 0.33 |
| 7.20 | −0.02 | 0.35 |
| 7.30 | 0.42 | 0.27 |
| 7.40 | 0.65 | 0.11 |
| 7.50 | 0.55 | −0.05 |
| 7.60 | 0.33 | −0.12 |
| 7.70 | −0.03 | −0.11 |
| 7.80 | −0.40 | −0.11 |
| 7.90 | −0.47 | −0.17 |
| 8.00 | −0.27 | −0.28 |

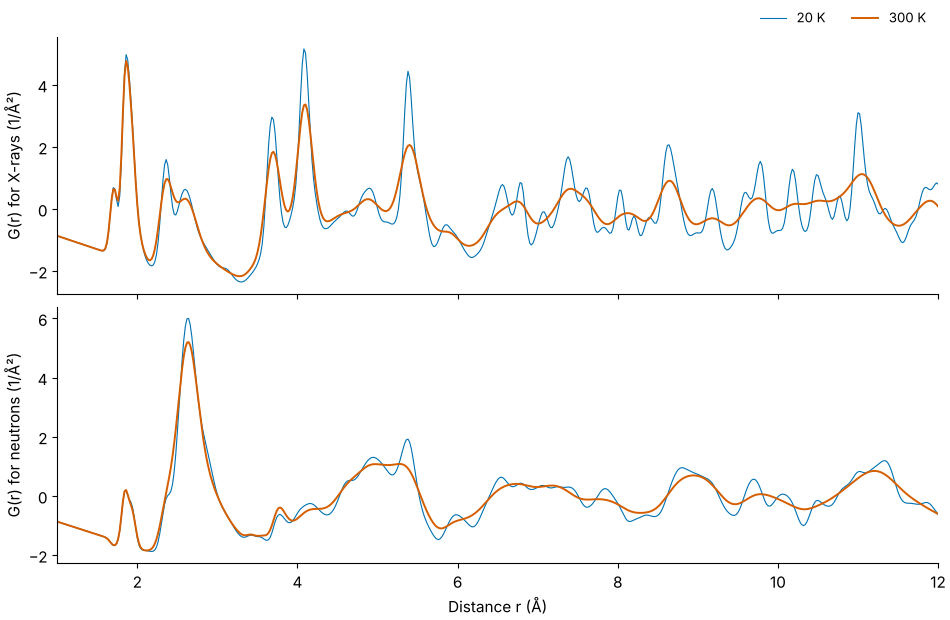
The reduced pair distribution function of S11 at 20 and 300 K, weighted for X-rays and for neutrons. The peaks' widths come from harmonic vibration alone, with no instrument's blur.

#### Kinetic energies and isotopes

An atom's kinetic energy K is half of its share of every mode's energy, and its mean force constant is its mass times its mean square angular frequency. K exceeds the classical 3kT/2 by an amount that, when hot, goes as the force constant over the mass, so among one element's sites the stiffest draws the heavy isotopes most. Modes too soft to count elsewhere are given their classical energy here. For a nominal isotope one unit heavier than the element's mean mass m, whether or not it has one, ln β = (K/kT − 3/2)/(m + 1), to first order in the mass. For the first site below at 300 K that is (47.079/25.852 − 1.5)/(19.00 + 1) = 16.06×10⁻³. Between two phases at equilibrium the difference of their 1000 ln β is the vibrational part of the fractionation, per thousand. In the heaviest elements the nucleus's size matters more.

| Element | Atoms | Nearest neighbour (Å) | K at 20 K (meV) | K at 300 K | K at 600 K | Force constant (N/m) | 1000 ln β at 300 K | At 600 K |
| --- | --- | --- | --- | --- | --- | --- | --- | --- |
| F | 1 | 1.864 | 28.056 | 47.079 | 81.976 | 136 | 16.06 | 4.28 |
| F | 1 | 1.891 | 30.889 | 48.245 | 82.594 | 155 | 18.31 | 4.87 |
| F | 1 | 1.848 | 31.322 | 49.996 | 83.736 | 193 | 21.70 | 5.98 |
| F | 1 | 1.843 | 30.756 | 49.859 | 83.680 | 192 | 21.43 | 5.92 |
| F | 1 | 1.843 | 28.254 | 47.251 | 82.085 | 140 | 16.39 | 4.38 |
| F | 1 | 1.882 | 30.191 | 47.556 | 82.188 | 142 | 16.98 | 4.48 |
| F | 1 | 1.948 | 32.925 | 49.329 | 83.182 | 174 | 20.41 | 5.44 |
| F | 1 | 1.927 | 31.738 | 48.765 | 82.880 | 164 | 19.32 | 5.15 |
| F | 1 | 1.838 | 31.480 | 50.221 | 83.891 | 199 | 22.13 | 6.13 |
| F | 1 | 1.901 | 30.754 | 48.239 | 82.594 | 155 | 18.30 | 4.87 |
| F | 1 | 1.872 | 26.406 | 46.379 | 81.598 | 125 | 14.70 | 3.91 |
| F | 1 | 1.921 | 31.225 | 48.662 | 82.838 | 163 | 19.12 | 5.11 |
| F | 1 | 1.882 | 30.439 | 48.151 | 82.554 | 154 | 18.13 | 4.83 |
| F | 1 | 1.718 | 28.386 | 49.148 | 83.361 | 183 | 20.06 | 5.61 |
| F | 1 | 1.712 | 30.123 | 49.369 | 83.432 | 185 | 20.49 | 5.68 |
| F | 1 | 1.700 | 29.083 | 49.198 | 83.365 | 183 | 20.16 | 5.62 |
| F | 1 | 1.849 | 27.989 | 47.038 | 81.960 | 136 | 15.98 | 4.26 |
| F | 1 | 1.685 | 30.306 | 50.231 | 84.043 | 206 | 22.15 | 6.27 |
| F | 1 | 1.730 | 30.265 | 49.596 | 83.558 | 188 | 20.92 | 5.80 |
| F | 1 | 1.880 | 30.895 | 48.416 | 82.702 | 159 | 18.64 | 4.98 |
| F | 1 | 1.867 | 26.855 | 46.586 | 81.712 | 128 | 15.10 | 4.02 |
| F | 1 | 1.872 | 28.130 | 47.073 | 81.969 | 136 | 16.04 | 4.27 |
| F | 1 | 1.850 | 30.363 | 49.735 | 83.599 | 189 | 21.19 | 5.84 |
| F | 1 | 1.839 | 30.780 | 50.046 | 83.801 | 196 | 21.80 | 6.04 |
| F | 1 | 1.901 | 26.761 | 46.130 | 81.440 | 119 | 14.22 | 3.76 |
| F | 1 | 1.878 | 30.523 | 47.964 | 82.430 | 150 | 17.77 | 4.71 |
| F | 1 | 1.699 | 30.635 | 50.045 | 83.884 | 200 | 21.79 | 6.12 |
| F | 1 | 1.923 | 31.235 | 48.633 | 82.816 | 162 | 19.06 | 5.09 |
| F | 1 | 1.843 | 30.250 | 49.855 | 83.691 | 192 | 21.43 | 5.93 |
| F | 1 | 1.863 | 27.952 | 46.900 | 81.874 | 133 | 15.71 | 4.18 |
| F | 1 | 1.861 | 27.755 | 46.906 | 81.882 | 133 | 15.72 | 4.18 |
| F | 1 | 1.912 | 31.208 | 48.776 | 82.916 | 166 | 19.34 | 5.18 |
| F | 1 | 1.871 | 27.524 | 46.667 | 81.742 | 129 | 15.26 | 4.05 |
| F | 1 | 1.710 | 29.497 | 49.646 | 83.655 | 192 | 21.02 | 5.90 |
| F | 1 | 1.717 | 28.641 | 49.005 | 83.250 | 179 | 19.78 | 5.51 |
| F | 1 | 1.946 | 31.661 | 48.796 | 82.896 | 165 | 19.38 | 5.16 |
| F | 1 | 1.861 | 28.078 | 46.663 | 81.725 | 128 | 15.25 | 4.03 |
| F | 1 | 1.681 | 29.835 | 50.524 | 84.256 | 213 | 22.72 | 6.48 |
| F | 1 | 1.728 | 29.716 | 49.447 | 83.483 | 186 | 20.64 | 5.73 |
| F | 1 | 1.862 | 28.007 | 46.965 | 81.912 | 134 | 15.84 | 4.21 |
| V | 1 | 1.685 | 35.075 | 51.378 | 84.454 | 577 | 9.38 | 2.57 |
| V | 1 | 1.718 | 34.216 | 51.248 | 84.440 | 579 | 9.29 | 2.56 |
| V | 1 | 1.700 | 33.976 | 51.176 | 84.375 | 572 | 9.23 | 2.54 |
| V | 1 | 1.681 | 35.661 | 51.706 | 84.647 | 594 | 9.63 | 2.64 |
| V | 1 | 1.710 | 34.182 | 51.344 | 84.509 | 585 | 9.36 | 2.59 |
| V | 1 | 1.699 | 33.796 | 51.279 | 84.473 | 582 | 9.31 | 2.58 |
| Sb | 1 | 1.838 | 23.135 | 46.548 | 81.826 | 855 | 2.45 | 0.67 |
| Sb | 1 | 1.839 | 23.367 | 46.647 | 81.879 | 866 | 2.48 | 0.68 |
| Ce | 1 | 2.318 | 13.326 | 40.746 | 78.561 | 225 | 0.54 | 0.14 |
| Ce | 1 | 2.350 | 13.107 | 40.692 | 78.533 | 219 | 0.52 | 0.13 |

### Limits

As a test, six supercells were drawn from the harmonic phonons' own distribution of displacements, with zero-point motion. This is the rms force that the harmonic constants miss in them, as a share of the whole, at the first of 100, 300 and 600 K where it passes 40%. The test's supercell is smaller than the phonons', and has harmonic constants of its own. A large share need not shift an element's mean frequency much.

| T (K) | All atoms of S11 | F | V | Sb | Ce |
| --- | --- | --- | --- | --- | --- |
| 600 | 48% | 51% | 47% | 39% | 42% |

The motion is harmonic, so the peaks are symmetric. These values have no error bar of their own. For these phonons DFT's structure of S11 was relaxed afresh in the learned potential, which changed it by 1.9% in volume and up to 0.50 Å in an atom's place. The phonons are those of the result, which can differ from the search's structure too. The potential has no spins, so magnetic order, its heat capacity and its coupling to the lattice are left out. In S11 48% of the rms force at 600 K isn't harmonic, so its values at that temperature and above are rough. No separate long-range electric term is added to the phonons, so the splitting of longitudinal from transverse optical modes is missing at Γ and rough near it.

Relaxed in the learned potential, S11 has the same structure as S8, with no atom over 0.01 Å from its counterpart. So these values are that one structure's, and can't tell those polymorphs apart.
